# Simulated properties of CeV3SbF20, polymorph S17

The nominal charges in CeV3SbF20 are Ce +3, V +4, Sb +5 and F -1. A structure search gave the polymorphs and their orderings their names. “The learned potential” is the interatomic potential of that search. Our DFT code, like VASP, is a plane-wave DFT code. These logs supplement a report on the compound, whose other calculations supply the inputs that aren't derived here.

S17, an ordered state, as partly relaxed in r²SCAN+rVV10 with no U, in fractional coordinates:
Cc; a 19.147, b 5.372, c 15.740, α 90.0, β 122.6, γ 90.0
Ce 4a 0.792 0.750 0.460
V 4a 0.891 0.745 0.189
V 4a 0.878 0.244 0.341
V 4a 0.163 0.756 0.514
Sb 4a 0.088 0.706 0.688
F 4a 0.846 0.424 0.417
F 4a 0.907 0.047 0.260
F 4a 0.052 0.782 0.775
F 4a 0.986 0.572 0.585
F 4a 0.197 0.554 0.983
F 4a 0.776 0.783 0.137
F 4a 0.163 0.042 0.563
F 4a 0.196 0.853 0.782
F 4a 0.055 0.012 0.622
F 4a 0.900 0.565 0.297
F 4a 0.851 0.953 0.383
F 4a 0.141 0.416 0.762
F 4a 0.866 0.068 0.573
F 4a 0.982 0.241 0.433
F 4a 0.065 0.702 0.415
F 4a 0.132 0.606 0.605
F 4a 0.991 0.720 0.224
F 4a 0.780 0.262 0.232
F 4a 0.857 0.554 0.613
F 4a 0.207 0.907 0.446
Ce has 7 F at 2.28–2.44 Å; V has 6 F at 1.70–2.00 Å; Sb has 6 F at 1.86–1.98 Å.
By those neighbours, no two Ce share an anion; the V polyhedra share corners with one another and form chains; no two Sb share an anion. All the bonds between cations and anions together form sheets.

A calculation below may use another cell or other axes, or relax the structure again.

## Magnetism of CeV3SbF20, polymorph S17

These runs look for the magnetic ground state. They fix a Hubbard U, try several fillings of the open shells, and go on to compare spin orders where there are any to compare.

Starting structure, polymorph S17, from a relaxation in r²SCAN+rVV10 that didn't meet its tolerances
atoms  volume (Å³ an atom)
50     13.637

Our DFT code, linear response in r²SCAN+U, polymorph S17, in a first state, with U in = Ce 4.0 eV, V 4.0 eV, cell repeated 1×1×1
Crystal: 50 atoms, lattice volume = 681.836 Å³
V (atom 40 and its equivalents): n₀ = 2.7994, χ₀ = -0.3117 eV⁻¹, χ = -0.1187 eV⁻¹, U = 5.216 eV
V (atom 41 and its equivalents): n₀ = 2.8389, χ₀ = -0.3082 eV⁻¹, χ = -0.1175 eV⁻¹, U = 5.267 eV
V (atom 42 and its equivalents): n₀ = 2.8378, χ₀ = -0.3060 eV⁻¹, χ = -0.1175 eV⁻¹, U = 5.245 eV
V (atom 43 and its equivalents): n₀ = 2.7994, χ₀ = -0.3117 eV⁻¹, χ = -0.1187 eV⁻¹, U = 5.216 eV
V (atom 44 and its equivalents): n₀ = 2.8389, χ₀ = -0.3082 eV⁻¹, χ = -0.1175 eV⁻¹, U = 5.267 eV
V (atom 45 and its equivalents): n₀ = 2.8378, χ₀ = -0.3060 eV⁻¹, χ = -0.1175 eV⁻¹, U = 5.244 eV
Ce (atom 48 and its equivalents): n₀ = 1.1328, χ₀ = -0.0278 eV⁻¹, χ = -0.0250 eV⁻¹, U = 3.985 eV
Ce (atom 49 and its equivalents): n₀ = 1.1329, χ₀ = -0.0278 eV⁻¹, χ = -0.0250 eV⁻¹, U = 3.983 eV

Our DFT code, linear response in r²SCAN+U, polymorph S17, in the lowest state of the search below, with U in = Ce 3.98 eV, V 5.24 eV, cell repeated 1×1×1
Crystal: 50 atoms, lattice volume = 681.836 Å³
V (atom 40 and its equivalents): n₀ = 2.7548, χ₀ = -0.3008 eV⁻¹, χ = -0.1171 eV⁻¹, U = 5.218 eV
V (atom 41 and its equivalents): n₀ = 2.7958, χ₀ = -0.2987 eV⁻¹, χ = -0.1161 eV⁻¹, U = 5.266 eV
V (atom 42 and its equivalents): n₀ = 2.7949, χ₀ = -0.2964 eV⁻¹, χ = -0.1160 eV⁻¹, U = 5.248 eV
V (atom 43 and its equivalents): n₀ = 2.7548, χ₀ = -0.3008 eV⁻¹, χ = -0.1170 eV⁻¹, U = 5.219 eV
V (atom 44 and its equivalents): n₀ = 2.7958, χ₀ = -0.2987 eV⁻¹, χ = -0.1161 eV⁻¹, U = 5.267 eV
V (atom 45 and its equivalents): n₀ = 2.7949, χ₀ = -0.2964 eV⁻¹, χ = -0.1160 eV⁻¹, U = 5.247 eV
Ce (atom 48 and its equivalents): n₀ = 1.1332, χ₀ = -0.0274 eV⁻¹, χ = -0.0247 eV⁻¹, U = 3.910 eV
Ce (atom 49 and its equivalents): n₀ = 1.1332, χ₀ = -0.0274 eV⁻¹, χ = -0.0247 eV⁻¹, U = 3.909 eV

U by element, polymorph S17. The U used comes from the state before the last search, as the mean over that element's sites, and the last column is how far it moves when recalculated in that search's lowest state
element  U used (eV)  from             change (eV)
Ce       3.98         linear response  -0.07
V        5.24         linear response  0.0

Occupation-matrix control in r²SCAN+U, polymorph S17, V with 1 electrons: 5 of 5 starts converged (the shell has 5 high-spin fillings), and the lowest 5 are listed
start            above lowest (eV an ion)  gap (eV)  moments (μB)
↑ xz, ↓ none     0.0000                    1.37      V |m| 0.76 to 0.79 Ce +0.93,+0.93
↑ yz, ↓ none     0.0000                    1.37      V |m| 0.76 to 0.79 Ce +0.93,+0.93
↑ x2-y2, ↓ none  0.0000                    1.37      V |m| 0.76 to 0.79 Ce +0.93,+0.93
↑ z2, ↓ none     0.0000                    1.37      V |m| 0.76 to 0.79 Ce +0.93,+0.93
↑ xy, ↓ none     0.2217                    1.44      V |m| 0.75 to 0.79 Ce +0.93,+0.93

Occupation-matrix control in r²SCAN+U, polymorph S17, Ce with 1 electrons: 11 of 11 starts converged (its two orbital bases give 11 distinct high-spin fillings), and the lowest 10 are listed.

start                above lowest (eV an ion)  gap (eV)  moments (μB)
↑ x(x2-3y2), ↓ none  0.0000                    1.37      V |m| 0.76 to 0.79 Ce +0.93,+0.93
↑ x(y2-z2), ↓ none   0.0000                    1.37      V |m| 0.76 to 0.79 Ce +0.93,+0.93
↑ z(x2-y2), ↓ none   0.0000                    1.37      V |m| 0.76 to 0.79 Ce +0.93,+0.93
↑ y(3x2-y2), ↓ none  0.0000                    1.37      V |m| 0.76 to 0.79 Ce +0.93,+0.93
↑ y(z2-x2), ↓ none   0.0000                    1.36      V |m| 0.76 to 0.79 Ce +0.93,+0.93
↑ xz2, ↓ none        0.0000                    1.36      V |m| 0.76 to 0.79 Ce +0.93,+0.93
↑ yz2, ↓ none        0.0000                    1.36      V |m| 0.76 to 0.79 Ce +0.93,+0.93
↑ xyz, ↓ none        0.0000                    1.37      V |m| 0.76 to 0.79 Ce +0.93,+0.93
↑ x3, ↓ none         0.1680                    1.04      V |m| 0.77 to 0.79 Ce +0.93,+0.93
↑ y3, ↓ none         0.1772                    1.01      V |m| 0.77 to 0.79 Ce +0.93,+0.93

U-ramping in r²SCAN+U, polymorph S17
share of U  E (eV)        gap (eV)
0           -76111.52323  0.126
0.1         -76108.97206  0.135
0.2         -76106.456    0.147
0.4         -76101.52327  0.189
0.6         -76096.73049  0.382
0.8         -76092.05705  0.847
1           -76087.47752  1.364

The routes to the ground state at that U, polymorph S17. Each is named for its start, which the run is free to leave. The fillings tried have the nominal charge's count of electrons, or one within an electron of it. Where none of them beat the state that the search began with, an element's lowest filling is that state's
route                          E (eV)        gap (eV)  moments (μB)
lowest of all                  -76087.47868  1.366     V +0.77,+0.79,+0.76,+0.77,+0.79,+0.76 Ce +0.93,+0.93
each element's lowest filling  -76087.47862  1.366     V +0.77,+0.79,+0.76,+0.77,+0.79,+0.76 Ce +0.93,+0.93
Our code's search              -76087.47859  1.366     V +0.77,+0.79,+0.76,+0.77,+0.79,+0.76 Ce +0.93,+0.93
U-ramping                      -76087.47752  1.364     V +0.77,+0.79,+0.76,+0.77,+0.79,+0.76 Ce +0.93,+0.93

Unlike fillings after relaxation of the cell and atoms in r²SCAN+U+D4, polymorph S17. The spin orders are calculated on filling 3
state      atoms  volume (Å³ an atom)  space group  E (eV)        gap (eV)  moments (μB)
filling 1  50     14.3                 Cc           -76090.00247  2.058     V +0.77,+0.79,+0.78,+0.77,+0.79,+0.78 Ce +0.94,+0.94
filling 2  50     14.307               Cc           -76090.00307  2.06      V +0.77,+0.79,+0.78,+0.77,+0.79,+0.78 Ce +0.94,+0.94
filling 3  50     14.307               Cc           -76090.00307  2.06      V +0.77,+0.79,+0.78,+0.77,+0.79,+0.78 Ce +0.94,+0.94

The primitive cell to which the supercells and wavevectors below refer, and its spins, polymorph S17
a =   0.0038  -5.4504   0.0028  (Å; length 5.450)
b =  -9.7359   2.7319  -0.0644  (Å; length 10.112)
c =  -1.1989   2.7329 -13.4927  (Å; length 13.819)
element  fractional position   moment (μB)
V        0.1434 0.5913 0.1875  +0.77
V        0.6311 0.4135 0.3406  +0.79
V        0.4072 0.8136 0.5159  +0.78
V        0.6348 0.0912 0.6872  +0.77
V        0.1226 0.9136 0.8404  +0.79
V        0.9202 0.3140 0.0158  +0.78
Ce       0.0399 0.1219 0.4592  +0.94
Ce       0.5402 0.6222 0.9594  +0.94

Collinear spin orders in r²SCAN+U, polymorph S17, with the occupation matrices held (which in tests changed such energies by up to about a third): the lowest 14 of 37, each against parallel spins in its own supercell (rows of the matrix on the primitive cell)
supercell    spins             above parallel (meV a primitive cell)  gap (eV)
100/010/001  uduududd          -5.953                                 2.06
100/010/001  uddduudu          -5.469                                 2.06
101/010/002  uduududduduuduuu  -5.416                                 2.06
100/010/001  uddduuud          -4.931                                 2.06
100/010/001  uduuduuu          -4.877                                 2.06
100/010/001  ududuudu          -4.589                                 2.06
100/010/001  uddduddu          -4.581                                 2.06
101/010/002  ududuuddududuuuu  -4.129                                 2.06
100/010/001  udududdu          -3.699                                 2.06
100/011/002  duuuuuuuuddddddd  -3.610                                 2.06
100/011/002  uduuuddududdduud  -3.406                                 2.06
100/010/001  uddudddd          -3.305                                 2.06
101/010/002  dduuuuduudddddud  -3.232                                 2.07
100/011/002  uduuududdudddudu  -3.079                                 2.06

The order that is called the lowest from here on, polymorph S17
uduududd in 100/010/001

Our DFT code, HSE06, polymorph S17, the lowest order, run in supercell 100/010/001
Crystal: 50 atoms, lattice volume = 715.357 Å³
Magnetization: 0.0000 μB (206.0000 up, 206.0000 down)
Absolute magnetization: 8.9151 μB (∫|ρ↑−ρ↓|, with the PAW one-centre terms)
E sigma→0 (E₀):  -75965.623653 eV

Our DFT code, HSE06, polymorph S17, a rival (uddduudu in 100/010/001), run in supercell 100/010/001
Crystal: 50 atoms, lattice volume = 715.357 Å³
Magnetization: 0.0000 μB (206.0000 up, 206.0000 down)
Absolute magnetization: 8.9263 μB (∫|ρ↑−ρ↓|, with the PAW one-centre terms)
E sigma→0 (E₀):  -75965.621928 eV

That rival above the lowest order, polymorph S17. It is the closest among the orders that fit one supercell with the lowest, kept their moments before the hybrid and differ from it in the fitted pairs' alignments. The hybrid's difference is rounded to a hundredth of a meV
functional  meV a primitive cell
r²SCAN+U    0.484
HSE06       1.720

No Monte Carlo for polymorph S17, as the fit doesn't determine the couplings: it misses an order that is left out by over two fifths of the rms energy
range of the orders' energies, a spin, over k_B (K): 13.6

The lowest order after its own relaxation in r²SCAN+U+D4, polymorph S17
state         atoms  volume (Å³ an atom)  space group  E (eV)        gap (eV)  moments (μB)
lowest order  50     14.29                Cc           -76090.00953  2.061     V +0.77,-0.79,+0.78,+0.77,-0.79,+0.78 Ce -0.94,-0.94



Our DFT code, the run with spin–orbit coupling, polymorph S17. Fully relativistic potentials give this energy a zero of its own.
r²SCAN+U gives a shell that isn't half full too little orbital moment, in an f shell by several times, so its orbital and total moments here are unreliable
Magnetization: |M| = 0.0183 μB,  M = (+0.0183, -0.0000, +0.0001) μB
E sigma→0 (E₀):  -76029.876657 eV
--- Hubbard shell moments (per corrected site; Tr N in electrons; μ in μ_B) ---
  shell 0 (V): Tr N=2.7551  μ_S=(+1.0329, -0.0001, -0.0001)  μ_L=(-0.0210, +0.0010, +0.0001)  μ=(+1.0119, +0.0009, +0.0001)
  shell 1 (V): Tr N=2.7844  μ_S=(-1.0634, -0.0001, +0.0001)  μ_L=(+0.0203, -0.0002, +0.0033)  μ=(-1.0432, -0.0003, +0.0034)
  shell 2 (V): Tr N=2.7847  μ_S=(+1.0364, -0.0000, -0.0000)  μ_L=(-0.0174, +0.0080, +0.0026)  μ=(+1.0190, +0.0080, +0.0026)
  shell 3 (V): Tr N=2.7552  μ_S=(+1.0329, +0.0001, -0.0001)  μ_L=(-0.0210, -0.0010, +0.0001)  μ=(+1.0119, -0.0009, +0.0000)
  shell 4 (V): Tr N=2.7844  μ_S=(-1.0635, +0.0001, +0.0000)  μ_L=(+0.0203, +0.0002, +0.0033)  μ=(-1.0433, +0.0003, +0.0034)
  (the other shells' lines are left out)

Our DFT code, high-frequency dielectric response in HSE06, polymorph S17
The run left the spins that it started with, so it sets no share of exact exchange, and the final method is HSE06+D4.

On the structure relaxed in HSE06+D4, polymorph S17 (50 atoms, Cc, 14.796 Å³ an atom). The gaps are between the points of a coarse k-mesh, and so are upper limits
method and order          E (eV)        gap (eV)  net moment (μB)  moments (μB)
HSE06+D4, lowest order    -75970.30165  2.063     0.0              V +0.72,-0.74,+0.72,+0.72,-0.74,+0.72 Ce -0.94,-0.94
HSE06+D4, parallel spins  -75970.27848  2.063     8.0              V +0.73,+0.75,+0.73,+0.73,+0.75,+0.73 Ce +0.94,+0.94

The lowest order's own cell after that relaxation, and its moments over 0.3 μB, polymorph S17
a =  -0.0002  -5.5061  -0.0001  (Å; length 5.506)
b =  -9.9142   2.7525  -0.2439  (Å; length 10.292)
c =  -1.4693   2.7525 -13.5884  (Å; length 13.942)
element  fractional position   moment (μB)
V        0.1375 0.5880 0.1855  +0.72
V        0.6220 0.4062 0.3383  -0.74
V        0.4101 0.8188 0.5179  +0.72
V        0.6352 0.0880 0.6855  +0.72
V        0.1217 0.9062 0.8383  -0.74
V        0.9258 0.3188 0.0179  +0.72
Ce       0.0406 0.1191 0.4613  -0.94
Ce       0.5390 0.6191 0.9613  -0.94

### Limits

An order is the lowest only among the collinear ones that were tried, and on the one state of the open shells that they started from. Any temperature is for classical spins with fitted couplings. For an open f shell that isn't half filled, those leave out the shell's large anisotropy, and the temperature is no prediction.

## Thermal expansion and heat capacity of polymorph S17

The phonons here are calculated in the learned interatomic potential that was used for the structure search.

A harmonic crystal doesn't expand. A real one does because its frequencies change with strain, so that straining it can lower the phonons' free energy at the cost of some elastic energy. Two routes are taken. The first expands to first order about the static structure, which gives every direction. The second finds the least of the free energy over several volumes, which also gives the bulk modulus against temperature, but it keeps the static shape of the cell at each volume. Neither includes the change of frequency that the phonons' own amplitudes bring.

### Polymorph S17

The structure (Cc, 50 atoms) was taken from DFT and relaxed again in the learned potential, since phonons need a structure at rest in the forces that are used. Its volume went from 13.637 to 14.114 Å³ per atom, a change of 3.5%, and the furthest that an atom moved within the cell was 0.235 Å. The conventional cell is then a = 19.477, b = 5.410 and c = 15.760 Å, with α = 90.0°, β = 121.8° and γ = 90.0°.

The force constants come from moving each of the 50 atoms of the primitive cell by ±0.02 Å along three axes, in a supercell of 400 atoms whose shortest repeat is 19.1 Å. On a mesh of 12×6×4 wave vectors, which avoids Γ, the frequencies reach 25.83 THz and average 9.40 THz. As interpolated, the lowest is imaginary, at 0.44i THz, and the 0.28% of the modes that are imaginary or under 0.1 THz are left out of every sum.

The softest interpolated modes were calculated again in supercells that hold their wave vectors, which are given in the conventional cell's reciprocal axes.

| q | Atoms in the supercell | Lowest mode as interpolated (THz) | Calculated directly (THz) |
| --- | --- | --- | --- |
| (1/3, 1/9, −1/9) | 450 | 0.45i | 0.31 |
| (1/2, −1/2, 1/2) | 100 | 0.49i | 0.39i |

The mesh's modes are spread as follows, per atom of the crystal. Each mode is divided among the elements by their shares of its kinetic energy.

| Frequency (THz) | All | F | V | Sb | Ce |
| --- | --- | --- | --- | --- | --- |
| 0.00 to 0.86 | 0.0449 | 0.0270 | 0.0040 | 0.0078 | 0.0061 |
| 0.86 to 1.72 | 0.1443 | 0.0867 | 0.0144 | 0.0304 | 0.0127 |
| 1.72 to 2.58 | 0.2024 | 0.1512 | 0.0237 | 0.0115 | 0.0159 |
| 2.58 to 3.44 | 0.1850 | 0.1463 | 0.0182 | 0.0049 | 0.0155 |
| 3.44 to 4.31 | 0.1978 | 0.1544 | 0.0149 | 0.0050 | 0.0235 |
| 4.31 to 5.17 | 0.1592 | 0.1310 | 0.0117 | 0.0030 | 0.0135 |
| 5.17 to 6.03 | 0.1817 | 0.1581 | 0.0125 | 0.0016 | 0.0094 |
| 6.03 to 6.89 | 0.1865 | 0.1655 | 0.0134 | 0.0021 | 0.0056 |
| 6.89 to 7.75 | 0.1179 | 0.1010 | 0.0122 | 0.0017 | 0.0030 |
| 7.75 to 8.61 | 0.2383 | 0.2062 | 0.0179 | 0.0121 | 0.0021 |
| 8.61 to 9.47 | 0.2160 | 0.1754 | 0.0269 | 0.0100 | 0.0037 |
| 9.47 to 10.33 | 0.1576 | 0.1270 | 0.0242 | 0.0022 | 0.0042 |
| 10.33 to 11.19 | 0.0643 | 0.0512 | 0.0110 | 0.0011 | 0.0009 |
| 11.19 to 12.06 | 0.0957 | 0.0642 | 0.0279 | 0.0018 | 0.0018 |
| 12.06 to 12.92 | 0.0400 | 0.0330 | 0.0067 | 0.0002 | 0.0001 |
| 13.78 to 14.64 | 0.0356 | 0.0321 | 0.0032 | 0.0002 | 0.0000 |
| 14.64 to 15.50 | 0.1128 | 0.0942 | 0.0182 | 0.0003 | 0.0001 |
| 15.50 to 16.36 | 0.0547 | 0.0416 | 0.0128 | 0.0003 | 0.0001 |
| 16.36 to 17.22 | 0.0636 | 0.0532 | 0.0091 | 0.0012 | 0.0001 |
| 17.22 to 18.08 | 0.0336 | 0.0273 | 0.0061 | 0.0001 | 0.0001 |
| 18.08 to 18.94 | 0.0414 | 0.0342 | 0.0070 | 0.0001 | 0.0001 |
| 18.94 to 19.80 | 0.0690 | 0.0603 | 0.0075 | 0.0012 | 0.0001 |
| 19.80 to 20.67 | 0.0632 | 0.0550 | 0.0022 | 0.0059 | 0.0000 |
| 20.67 to 21.53 | 0.0862 | 0.0781 | 0.0025 | 0.0056 | 0.0001 |
| 21.53 to 22.39 | 0.0667 | 0.0492 | 0.0092 | 0.0082 | 0.0000 |
| 22.39 to 23.25 | 0.0272 | 0.0199 | 0.0071 | 0.0002 | 0.0000 |
| 23.25 to 24.11 | 0.0260 | 0.0204 | 0.0055 | 0.0001 | 0.0000 |
| 24.11 to 24.97 | 0.0449 | 0.0278 | 0.0169 | 0.0001 | 0.0000 |
| 24.97 to 25.83 | 0.0351 | 0.0233 | 0.0117 | 0.0001 | 0.0000 |

#### Heat capacity and entropy

With x = hν/kT, a mode adds k·x²eˣ/(eˣ − 1)² to the heat capacity, k[x/(eˣ − 1) − ln(1 − e⁻ˣ)] to the entropy, and hν/2 + kT ln(1 − e⁻ˣ) to the free energy. These are averaged over the mesh, and given per atom. The mean square frequency is 131.37 THz², which corresponds to a Debye temperature of (h/k)·√(5⟨ν²⟩/3) = 710 K.

| T (K) | Free energy (meV) | Energy (meV) | Entropy (k) | Cv (k) | Cv (J/(g K)) |
| --- | --- | --- | --- | --- | --- |
| 0 | 58.29 | 58.29 | 0.0000 | 0.0000 | 0.0000 |
| 30 | 58.14 | 58.56 | 0.1616 | 0.2824 | 0.0739 |
| 40 | 57.96 | 58.86 | 0.2624 | 0.4256 | 0.1113 |
| 50 | 57.69 | 59.29 | 0.3728 | 0.5693 | 0.1489 |
| 75 | 56.57 | 60.90 | 0.6699 | 0.9143 | 0.2391 |
| 100 | 54.79 | 63.20 | 0.9755 | 1.2167 | 0.3183 |
| 125 | 52.37 | 66.10 | 1.2750 | 1.4693 | 0.3843 |
| 150 | 49.31 | 69.50 | 1.5621 | 1.6790 | 0.4392 |
| 200 | 41.42 | 77.47 | 2.0920 | 2.0019 | 0.5236 |
| 250 | 31.36 | 86.62 | 2.5648 | 2.2321 | 0.5838 |
| 300 | 19.39 | 96.61 | 2.9873 | 2.3981 | 0.6273 |
| 350 | 5.68 | 107.22 | 3.3665 | 2.5193 | 0.6590 |
| 400 | −9.57 | 118.28 | 3.7091 | 2.6092 | 0.6825 |
| 450 | −26.23 | 129.67 | 4.0205 | 2.6769 | 0.7002 |
| 500 | −44.18 | 141.32 | 4.3053 | 2.7289 | 0.7138 |
| 600 | −83.51 | 165.18 | 4.8098 | 2.8015 | 0.7328 |
| 700 | −126.88 | 189.53 | 5.2454 | 2.8483 | 0.7450 |
| 800 | −173.76 | 214.22 | 5.6280 | 2.8800 | 0.7533 |
| 900 | −223.75 | 239.14 | 5.9685 | 2.9023 | 0.7592 |
| 1000 | −276.53 | 264.23 | 6.2752 | 2.9187 | 0.7634 |

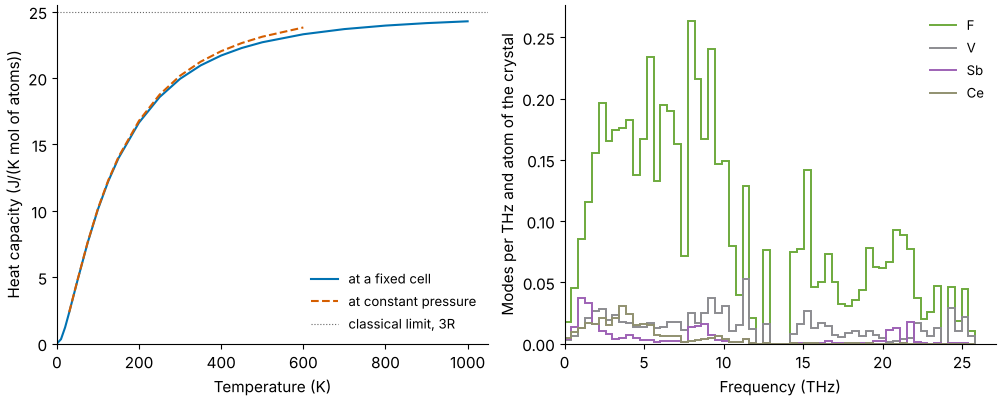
The lattice's heat capacity in S17 (left), and the density of the phonons from which it comes, divided among the elements by their shares of each mode's kinetic energy (right). The curve at constant pressure ends before the strain from warming passes 1.7% in the mean or 3% in one direction.

#### Stiffness

The cell was strained by ±0.6% in each of the six Voigt directions, with shears as engineering strains, and its atoms were relaxed each time. x, y and z are the Cartesian axes in which the conventional cell's unit vectors are a = (−1.000, 0.000, −0.012), b = (0.000, 1.000, 0.000), c = (0.537, 0.000, −0.844). Stresses are in GPa, and positive in tension.

| Strain | xx | yy | zz | yz | xz | xy | Energy (meV/atom) | Largest shift (Å) |
| --- | --- | --- | --- | --- | --- | --- | --- | --- |
| +xx | 0.212 | 0.086 | 0.070 | 0.000 | −0.080 | 0.000 | 0.056 | 0.028 |
| −xx | −0.226 | −0.091 | −0.075 | 0.000 | 0.083 | 0.000 | 0.059 | 0.029 |
| +yy | 0.087 | 0.242 | 0.077 | 0.000 | −0.059 | 0.000 | 0.067 | 0.026 |
| −yy | −0.091 | −0.253 | −0.079 | 0.000 | 0.062 | 0.000 | 0.069 | 0.025 |
| +zz | 0.070 | 0.076 | 0.261 | 0.000 | −0.032 | 0.000 | 0.072 | 0.025 |
| −zz | −0.075 | −0.079 | −0.271 | 0.000 | 0.029 | 0.000 | 0.071 | 0.029 |
| +yz | −0.001 | 0.002 | 0.002 | 0.176 | 0.000 | −0.120 | 0.049 | 0.019 |
| −yz | −0.001 | 0.002 | 0.002 | −0.177 | 0.000 | 0.120 | 0.049 | 0.019 |
| +xz | −0.081 | −0.061 | −0.031 | 0.000 | 0.087 | 0.000 | 0.026 | 0.015 |
| −xz | 0.081 | 0.059 | 0.029 | 0.000 | −0.087 | 0.000 | 0.026 | 0.015 |
| +xy | −0.001 | −0.001 | 0.000 | −0.118 | 0.000 | 0.107 | 0.031 | 0.022 |
| −xy | −0.001 | −0.001 | 0.000 | 0.118 | 0.000 | −0.107 | 0.031 | 0.022 |

Each column of the stiffness is the difference between two such stresses over 0.012. So C₁₁ = (0.212 − (−0.226))/0.012 = 36.4 GPa. Making the matrix symmetric and giving it the relaxed structure's symmetry changes no entry by more than 0.1 GPa.

| C (GPa) | xx | yy | zz | yz | xz | xy |
| --- | --- | --- | --- | --- | --- | --- |
| xx | 36.4 | 14.8 | 12.1 | 0.0 | −13.6 | 0.0 |
| yy | 14.8 | 41.2 | 13.0 | 0.0 | −10.0 | 0.0 |
| zz | 12.1 | 13.0 | 44.4 | 0.0 | −5.1 | 0.0 |
| yz | 0.0 | 0.0 | 0.0 | 29.4 | 0.0 | −19.8 |
| xz | −13.6 | −10.0 | −5.1 | 0.0 | 14.5 | 0.0 |
| xy | 0.0 | 0.0 | 0.0 | −19.8 | 0.0 | 17.9 |

Its least eigenvalue is 3.0 GPa, so it resists every strain. Its inverse is the compliance S, and one over the sum of S's upper left nine entries is the static bulk modulus under even pressure, 14.9 GPa.

#### Grüneisen parameters

The force constants were calculated again in each of the twelve strained cells. A mode with eigenvector e and angular frequency ω then has γᵢ = −⟨e|∂D/∂εᵢ|e⟩/(2ω²) = −∂ln ω/∂εᵢ, where D is the dynamical matrix, and its volume parameter is the mean of γ along x, y and z. The optical modes at Γ are these. Each tensor is given the relaxed structure's symmetry, since a supercell can have less. Modes within 0.005 THz share their mean. No separate long-range electric term is added to the phonons, so the splitting of longitudinal from transverse optical modes is missing at Γ and rough near it.

| Mode | THz | Mostly | γ xx | γ yy | γ zz | γ volume |
| --- | --- | --- | --- | --- | --- | --- |
| 4 | 0.64 | F 43% | −2.43 | −5.25 | −8.47 | −5.38 |
| 5 | 0.79 | F 59% | −3.41 | 1.98 | −1.18 | −0.87 |
| 6 | 1.04 | F 56% | −0.84 | 2.02 | 1.12 | 0.77 |
| 7 | 1.17 | F 72% | 3.13 | −6.80 | −11.31 | −4.99 |
| 8 | 1.24 | F 63% | 1.33 | −0.68 | −2.04 | −0.46 |
| 9 | 1.50 | F 74% | 3.04 | −1.61 | −0.31 | 0.37 |
| 10 | 1.62 | F 73% | 3.65 | 1.04 | 0.49 | 1.73 |
| 11 | 1.63 | F 76% | 3.16 | 1.16 | 1.07 | 1.80 |
| 12 | 1.78 | F 67% | 1.91 | 1.79 | 0.94 | 1.55 |
| 13 | 1.84 | F 63% | 1.07 | 0.33 | −0.64 | 0.25 |
| 14 | 1.87 | F 81% | 0.93 | 0.72 | 0.36 | 0.67 |
| 15 | 2.21 | F 84% | 1.63 | −0.69 | −0.52 | 0.14 |
| 16 | 2.28 | F 80% | 1.49 | −0.67 | 2.60 | 1.14 |
| 17 | 2.30 | F 88% | 2.51 | 0.21 | 2.09 | 1.60 |
| 18 | 2.32 | F 85% | 1.32 | 1.31 | 0.26 | 0.96 |
| 19 | 2.38 | F 62% | 0.69 | 0.64 | 0.49 | 0.60 |
| 20 | 2.47 | F 63% | 0.23 | 0.52 | 1.20 | 0.65 |
| 21 | 2.55 | F 73% | 0.34 | 1.07 | 1.48 | 0.96 |
| 22 | 2.60 | F 86% | 1.22 | 1.70 | 0.71 | 1.21 |
| 23 | 2.84 | F 84% | 1.18 | 1.16 | 0.15 | 0.83 |
| 24 | 2.97 | F 85% | 1.62 | 1.64 | 0.91 | 1.39 |
| 25 | 3.07 | F 87% | 1.57 | 0.59 | 1.56 | 1.24 |
| 26 | 3.11 | F 83% | 0.59 | 0.03 | 0.96 | 0.53 |
| 27 | 3.22 | F 78% | 0.13 | −0.40 | 0.63 | 0.12 |
| 28 | 3.29 | F 70% | 0.24 | −0.83 | 0.95 | 0.12 |
| 29 | 3.40 | F 82% | 1.75 | 0.27 | 1.41 | 1.14 |
| 30 | 3.44 | F 88% | −0.38 | 0.65 | 0.75 | 0.34 |
| 31 | 3.53 | F 80% | 1.16 | 1.98 | 1.89 | 1.68 |
| 32 | 3.60 | F 76% | 0.85 | 0.53 | 1.11 | 0.83 |
| 33 | 3.76 | F 91% | 1.25 | 0.27 | 0.03 | 0.52 |
| 34 | 3.81 | F 87% | 0.61 | −0.20 | 0.33 | 0.24 |
| 35 | 3.85 | F 70% | 0.69 | −0.34 | 1.38 | 0.58 |
| 36 | 3.88 | F 79% | 0.67 | −0.27 | 0.66 | 0.35 |
| 37 | 3.92 | F 73% | 0.23 | −0.34 | 0.72 | 0.20 |
| 38 | 4.09 | F 64% | 0.52 | 0.28 | 0.98 | 0.59 |
| 39 | 4.23 | F 84% | 0.54 | 0.92 | 0.39 | 0.61 |
| 40 | 4.24 | F 83% | 0.98 | 0.64 | 0.12 | 0.58 |
| 41 | 4.46 | F 75% | 1.09 | 1.38 | 1.25 | 1.24 |
| 42 | 4.57 | F 91% | 0.51 | 0.82 | 0.94 | 0.76 |
| 43 | 4.60 | F 89% | 0.78 | 0.75 | 0.75 | 0.76 |
| 44 | 4.82 | F 82% | 0.84 | 1.32 | 1.12 | 1.09 |
| 45 | 4.91 | F 78% | 0.60 | 0.29 | 0.76 | 0.55 |
| 46 | 5.06 | F 65% | 0.67 | 0.47 | 0.69 | 0.61 |
| 47 | 5.17 | F 90% | 0.29 | 1.26 | 1.22 | 0.92 |
| 48 | 5.21 | F 89% | −0.10 | 0.83 | 0.53 | 0.42 |
| 49 | 5.26 | F 93% | 0.33 | 0.45 | 0.70 | 0.49 |
| 50 | 5.36 | F 91% | 0.57 | 1.21 | 1.09 | 0.96 |
| 51 | 5.40 | F 87% | 0.83 | 0.65 | 1.28 | 0.92 |
| 52 | 5.45 | F 91% | 0.69 | 0.53 | 1.06 | 0.76 |
| 53 | 5.45 | F 81% | 0.69 | 0.53 | 1.06 | 0.76 |
| 54 | 5.59 | F 78% | 0.36 | 1.10 | 0.41 | 0.62 |
| 55 | 5.70 | F 89% | 0.24 | 1.08 | 0.71 | 0.68 |
| 56 | 5.93 | F 91% | 0.34 | 0.89 | 0.44 | 0.56 |
| 57 | 6.04 | F 90% | 0.35 | 0.64 | 0.17 | 0.39 |
| 58 | 6.11 | F 93% | 0.61 | 0.63 | 1.20 | 0.82 |
| 59 | 6.19 | F 86% | 0.44 | 0.79 | 0.42 | 0.55 |
| 60 | 6.23 | F 83% | 0.32 | 0.79 | 0.69 | 0.60 |
| 61 | 6.29 | F 91% | 0.33 | 0.36 | 0.55 | 0.41 |
| 62 | 6.48 | F 89% | 0.38 | 0.52 | 0.59 | 0.50 |
| 63 | 6.64 | F 82% | 0.38 | 0.33 | 0.25 | 0.32 |
| 64 | 6.81 | F 92% | 0.42 | 0.24 | 0.69 | 0.45 |
| 65 | 6.87 | F 95% | 0.49 | 0.46 | 0.70 | 0.55 |
| 66 | 6.93 | F 83% | 0.39 | 0.97 | 0.55 | 0.64 |
| 67 | 6.99 | F 84% | 0.40 | 0.52 | 0.58 | 0.50 |
| 68 | 7.05 | F 84% | 0.47 | 0.67 | 0.36 | 0.50 |
| 69 | 7.18 | F 83% | −0.02 | 0.59 | 0.26 | 0.28 |
| 70 | 7.33 | F 80% | 0.16 | 0.74 | 0.37 | 0.43 |
| 71 | 7.64 | F 79% | 0.16 | 0.17 | 0.35 | 0.23 |
| 72 | 7.74 | F 83% | 0.37 | 0.36 | 0.52 | 0.42 |
| 73 | 7.87 | F 85% | −0.01 | 0.17 | 0.01 | 0.06 |
| 74 | 7.90 | F 87% | 0.24 | 0.65 | −0.08 | 0.27 |
| 75 | 7.93 | F 89% | 0.24 | 0.72 | −0.06 | 0.30 |
| 76 | 8.08 | F 89% | 0.33 | 0.43 | 0.12 | 0.29 |
| 77 | 8.09 | F 88% | 0.33 | 0.43 | 0.12 | 0.29 |
| 78 | 8.19 | F 91% | 0.52 | 0.57 | 0.25 | 0.44 |
| 79 | 8.31 | F 87% | 0.28 | 0.24 | 0.28 | 0.27 |
| 80 | 8.32 | F 93% | 0.46 | 0.81 | 0.54 | 0.60 |
| 81 | 8.38 | F 86% | 0.57 | 0.37 | 0.40 | 0.44 |
| 82 | 8.55 | F 90% | 0.13 | 0.73 | 0.34 | 0.40 |
| 83 | 8.71 | F 79% | 0.27 | 0.29 | 0.37 | 0.31 |
| 84 | 8.72 | F 83% | 0.52 | 0.59 | 0.38 | 0.50 |
| 85 | 8.83 | F 78% | 0.05 | 0.37 | 0.37 | 0.26 |
| 86 | 8.86 | F 79% | 0.63 | 0.63 | 0.38 | 0.55 |
| 87 | 8.91 | F 88% | 0.76 | 1.12 | 0.65 | 0.84 |
| 88 | 9.17 | F 76% | 0.50 | 0.34 | 0.18 | 0.34 |
| 89 | 9.17 | F 68% | 0.50 | 0.34 | 0.18 | 0.34 |
| 90 | 9.22 | F 85% | 0.14 | 0.24 | 0.15 | 0.18 |
| 91 | 9.26 | F 89% | 0.41 | 0.25 | 0.18 | 0.28 |
| 92 | 9.37 | F 75% | 0.54 | 0.31 | 0.42 | 0.42 |
| 93 | 9.47 | F 91% | 0.27 | 0.22 | 0.58 | 0.36 |
| 94 | 9.48 | F 82% | 0.48 | 0.23 | 0.39 | 0.37 |
| 95 | 9.51 | F 85% | 0.34 | 0.55 | 0.61 | 0.50 |
| 96 | 9.57 | F 90% | 0.17 | 0.84 | 0.81 | 0.61 |
| 97 | 9.71 | F 81% | 0.13 | 0.14 | 0.34 | 0.21 |
| 98 | 9.80 | F 85% | 0.03 | 0.20 | 0.30 | 0.18 |
| 99 | 10.02 | F 72% | 0.18 | 0.50 | 0.38 | 0.35 |
| 100 | 10.05 | F 86% | 0.23 | 0.44 | 0.34 | 0.34 |
| 101 | 10.19 | F 70% | 0.16 | 0.44 | 0.26 | 0.29 |
| 102 | 10.22 | F 72% | 0.28 | 0.48 | 0.29 | 0.35 |
| 103 | 10.43 | F 84% | 0.19 | 0.38 | 0.35 | 0.30 |
| 104 | 10.44 | F 84% | 0.25 | 0.41 | 0.30 | 0.32 |
| 105 | 10.82 | F 67% | 0.52 | 1.14 | 0.52 | 0.73 |
| 106 | 10.95 | F 62% | 0.48 | 1.03 | 0.55 | 0.69 |
| 107 | 11.18 | F 77% | 0.57 | 0.42 | 0.39 | 0.46 |
| 108 | 11.19 | F 79% | 0.54 | 0.40 | 0.35 | 0.43 |
| 109 | 11.40 | F 57% | 0.50 | 0.92 | 0.64 | 0.69 |
| 110 | 11.43 | F 58% | 0.50 | 0.96 | 0.55 | 0.67 |
| 111 | 12.67 | F 82% | 0.79 | 0.63 | 0.05 | 0.49 |
| 112 | 12.68 | F 81% | 0.78 | 0.68 | 0.06 | 0.51 |
| 113 | 14.46 | F 90% | 0.45 | 0.37 | 0.34 | 0.38 |
| 114 | 14.56 | F 91% | 0.47 | 0.29 | 0.33 | 0.36 |
| 115 | 14.85 | F 79% | 0.50 | 0.62 | 0.59 | 0.57 |
| 116 | 15.04 | F 90% | 0.52 | 0.66 | 0.48 | 0.55 |
| 117 | 15.09 | F 80% | 0.42 | 0.41 | 0.57 | 0.47 |
| 118 | 15.10 | F 93% | 0.41 | 0.70 | 0.46 | 0.52 |
| 119 | 15.34 | F 84% | 0.86 | 0.32 | 0.56 | 0.58 |
| 120 | 15.56 | F 74% | 0.46 | 0.47 | 0.48 | 0.47 |
| 121 | 15.58 | F 85% | 0.77 | 0.36 | 0.59 | 0.57 |
| 122 | 16.18 | F 70% | 0.31 | 0.24 | 0.54 | 0.37 |
| 123 | 16.27 | F 68% | 0.30 | 0.15 | 0.57 | 0.34 |
| 124 | 16.68 | F 91% | 0.37 | 0.13 | 0.47 | 0.32 |
| 125 | 16.71 | F 90% | 0.48 | 0.17 | 0.51 | 0.39 |
| 126 | 16.97 | F 81% | 0.47 | 0.34 | 0.39 | 0.40 |
| 127 | 17.42 | F 84% | 0.31 | 0.19 | 0.36 | 0.29 |
| 128 | 17.98 | F 70% | 0.06 | 0.16 | 0.26 | 0.16 |
| 129 | 18.91 | F 89% | 0.16 | 0.21 | 0.04 | 0.14 |
| 130 | 18.94 | F 93% | 0.20 | 0.16 | 0.02 | 0.13 |
| 131 | 19.28 | F 90% | 0.08 | 0.13 | 0.19 | 0.13 |
| 132 | 19.69 | F 90% | 0.17 | −0.14 | −0.03 | 0.00 |
| 133 | 19.94 | F 81% | 0.10 | 0.15 | 0.17 | 0.14 |
| 134 | 19.96 | F 94% | 0.12 | −0.06 | −0.01 | 0.02 |
| 135 | 20.52 | F 84% | −0.24 | 0.25 | 0.26 | 0.09 |
| 136 | 20.66 | F 84% | 0.04 | 0.13 | 0.14 | 0.10 |
| 137 | 20.68 | F 88% | 0.09 | 0.06 | 0.08 | 0.08 |
| 138 | 20.82 | F 86% | −0.04 | 0.11 | 0.15 | 0.07 |
| 139 | 21.32 | F 88% | −0.05 | −0.01 | 0.05 | 0.00 |
| 140 | 21.41 | F 92% | −0.04 | −0.01 | 0.10 | 0.02 |
| 141 | 21.52 | F 84% | −0.01 | −0.05 | 0.02 | −0.01 |
| 142 | 21.82 | F 78% | 0.02 | 0.02 | 0.06 | 0.03 |
| 143 | 21.90 | F 72% | −0.04 | −0.07 | 0.06 | −0.02 |
| 144 | 22.36 | F 68% | −0.05 | 0.14 | 0.07 | 0.06 |
| 145 | 23.15 | F 82% | 0.03 | 0.05 | 0.16 | 0.08 |
| 146 | 23.35 | F 78% | 0.06 | −0.12 | 0.14 | 0.03 |
| 147 | 24.24 | F 61% | −0.10 | −0.08 | 0.02 | −0.05 |
| 148 | 24.71 | F 62% | −0.07 | −0.05 | 0.09 | −0.01 |
| 149 | 25.19 | F 65% | 0.05 | 0.01 | 0.02 | 0.02 |
| 150 | 25.34 | F 66% | 0.06 | −0.01 | 0.06 | 0.04 |

Over the whole mesh, with the branches numbered by frequency at each wave vector:

| Branch | Range (THz) | Mean γ | Its standard deviation | Heat capacity at 300 K (k) | Mostly |
| --- | --- | --- | --- | --- | --- |
| 1 | 0.44i to 0.62 | −13.81 | 31.18 | 0.576 | F 61% |
| 2 | 0.15 to 0.76 | −1.96 | 3.90 | 0.999 | F 64% |
| 3 | 0.27 to 1.17 | 0.59 | 1.24 | 0.998 | F 55% |
| 4 | 0.65 to 1.25 | 0.53 | 1.16 | 0.998 | F 54% |
| 5 | 0.82 to 1.35 | −0.01 | 0.91 | 0.997 | F 57% |
| 6 | 0.98 to 1.42 | 0.28 | 0.86 | 0.997 | F 58% |
| 7 | 1.15 to 1.54 | −0.24 | 1.10 | 0.996 | F 60% |
| 8 | 1.22 to 1.67 | 0.07 | 0.76 | 0.995 | F 60% |
| 9 | 1.40 to 1.77 | 0.56 | 0.45 | 0.995 | F 65% |
| 10 | 1.49 to 1.83 | 0.54 | 0.47 | 0.994 | F 66% |
| 11 | 1.59 to 1.92 | 0.61 | 0.46 | 0.993 | F 69% |
| 12 | 1.71 to 1.98 | 0.54 | 0.43 | 0.993 | F 70% |
| 13 | 1.77 to 2.08 | 0.44 | 0.31 | 0.992 | F 75% |
| 14 | 1.82 to 2.16 | 0.67 | 0.44 | 0.991 | F 75% |
| 15 | 2.04 to 2.27 | 0.77 | 0.34 | 0.990 | F 76% |
| 16 | 2.15 to 2.33 | 0.90 | 0.25 | 0.989 | F 78% |
| 17 | 2.25 to 2.40 | 0.82 | 0.25 | 0.988 | F 78% |
| 18 | 2.30 to 2.45 | 0.81 | 0.30 | 0.988 | F 77% |
| 19 | 2.38 to 2.58 | 0.76 | 0.26 | 0.987 | F 76% |
| 20 | 2.46 to 2.63 | 0.61 | 0.25 | 0.986 | F 73% |
| 21 | 2.53 to 2.73 | 0.65 | 0.19 | 0.985 | F 77% |
| 22 | 2.59 to 2.80 | 0.79 | 0.27 | 0.984 | F 78% |
| 23 | 2.70 to 2.94 | 0.66 | 0.13 | 0.983 | F 82% |
| 24 | 2.81 to 3.00 | 0.77 | 0.22 | 0.982 | F 80% |
| 25 | 2.91 to 3.10 | 0.84 | 0.22 | 0.981 | F 82% |
| 26 | 3.01 to 3.17 | 0.83 | 0.29 | 0.980 | F 80% |
| 27 | 3.12 to 3.29 | 0.64 | 0.30 | 0.978 | F 78% |
| 28 | 3.19 to 3.37 | 0.61 | 0.22 | 0.977 | F 78% |
| 29 | 3.30 to 3.46 | 0.72 | 0.14 | 0.976 | F 78% |
| 30 | 3.38 to 3.55 | 0.69 | 0.15 | 0.975 | F 78% |
| 31 | 3.41 to 3.66 | 0.61 | 0.27 | 0.973 | F 77% |
| 32 | 3.57 to 3.72 | 0.59 | 0.20 | 0.972 | F 76% |
| 33 | 3.64 to 3.81 | 0.52 | 0.14 | 0.971 | F 75% |
| 34 | 3.67 to 3.90 | 0.47 | 0.15 | 0.970 | F 78% |
| 35 | 3.83 to 4.01 | 0.63 | 0.10 | 0.968 | F 82% |
| 36 | 3.86 to 4.12 | 0.56 | 0.14 | 0.967 | F 81% |
| 37 | 3.95 to 4.26 | 0.52 | 0.23 | 0.965 | F 75% |
| 38 | 4.05 to 4.31 | 0.48 | 0.20 | 0.963 | F 73% |
| 39 | 4.20 to 4.38 | 0.58 | 0.12 | 0.962 | F 83% |
| 40 | 4.22 to 4.51 | 0.58 | 0.10 | 0.961 | F 84% |
| 41 | 4.47 to 4.62 | 0.91 | 0.19 | 0.957 | F 79% |
| 42 | 4.56 to 4.66 | 0.84 | 0.13 | 0.956 | F 80% |
| 43 | 4.60 to 4.80 | 0.85 | 0.13 | 0.954 | F 83% |
| 44 | 4.71 to 4.85 | 0.98 | 0.12 | 0.953 | F 82% |
| 45 | 4.88 to 4.98 | 0.77 | 0.17 | 0.950 | F 83% |
| 46 | 4.95 to 5.05 | 0.68 | 0.14 | 0.948 | F 80% |
| 47 | 5.09 to 5.17 | 0.49 | 0.15 | 0.946 | F 89% |
| 48 | 5.15 to 5.24 | 0.59 | 0.11 | 0.944 | F 86% |
| 49 | 5.21 to 5.33 | 0.76 | 0.19 | 0.943 | F 86% |
| 50 | 5.27 to 5.39 | 0.79 | 0.12 | 0.942 | F 86% |
| 51 | 5.33 to 5.45 | 0.70 | 0.16 | 0.940 | F 88% |
| 52 | 5.38 to 5.49 | 0.67 | 0.14 | 0.939 | F 88% |
| 53 | 5.46 to 5.63 | 0.65 | 0.05 | 0.936 | F 89% |
| 54 | 5.55 to 5.71 | 0.65 | 0.06 | 0.935 | F 89% |
| 55 | 5.70 to 5.92 | 0.62 | 0.06 | 0.931 | F 84% |
| 56 | 5.83 to 6.07 | 0.66 | 0.08 | 0.928 | F 84% |
| 57 | 5.97 to 6.16 | 0.75 | 0.13 | 0.925 | F 89% |
| 58 | 6.01 to 6.20 | 0.69 | 0.10 | 0.924 | F 88% |
| 59 | 6.16 to 6.35 | 0.45 | 0.07 | 0.921 | F 91% |
| 60 | 6.18 to 6.39 | 0.62 | 0.13 | 0.920 | F 91% |
| 61 | 6.31 to 6.54 | 0.64 | 0.10 | 0.917 | F 90% |
| 62 | 6.42 to 6.61 | 0.61 | 0.10 | 0.914 | F 89% |
| 63 | 6.64 to 6.73 | 0.47 | 0.09 | 0.910 | F 87% |
| 64 | 6.66 to 6.81 | 0.50 | 0.11 | 0.909 | F 89% |
| 65 | 6.73 to 6.89 | 0.52 | 0.08 | 0.907 | F 87% |
| 66 | 6.79 to 6.95 | 0.55 | 0.07 | 0.905 | F 86% |
| 67 | 6.89 to 7.00 | 0.59 | 0.10 | 0.903 | F 89% |
| 68 | 6.94 to 7.11 | 0.57 | 0.11 | 0.902 | F 88% |
| 69 | 7.13 to 7.36 | 0.39 | 0.09 | 0.896 | F 83% |
| 70 | 7.19 to 7.41 | 0.44 | 0.08 | 0.894 | F 83% |
| 71 | 7.35 to 7.80 | 0.46 | 0.13 | 0.885 | F 84% |
| 72 | 7.38 to 7.82 | 0.45 | 0.13 | 0.883 | F 85% |
| 73 | 7.78 to 7.94 | 0.23 | 0.04 | 0.879 | F 85% |
| 74 | 7.81 to 7.96 | 0.28 | 0.04 | 0.878 | F 86% |
| 75 | 7.86 to 8.08 | 0.30 | 0.07 | 0.876 | F 87% |
| 76 | 7.88 to 8.09 | 0.33 | 0.06 | 0.875 | F 88% |
| 77 | 7.95 to 8.19 | 0.33 | 0.06 | 0.872 | F 88% |
| 78 | 8.04 to 8.24 | 0.35 | 0.06 | 0.870 | F 89% |
| 79 | 8.14 to 8.33 | 0.31 | 0.08 | 0.867 | F 88% |
| 80 | 8.20 to 8.37 | 0.32 | 0.09 | 0.865 | F 88% |
| 81 | 8.33 to 8.58 | 0.39 | 0.12 | 0.862 | F 87% |
| 82 | 8.36 to 8.60 | 0.40 | 0.09 | 0.860 | F 87% |
| 83 | 8.42 to 8.71 | 0.33 | 0.05 | 0.858 | F 83% |
| 84 | 8.49 to 8.73 | 0.35 | 0.06 | 0.856 | F 81% |
| 85 | 8.60 to 8.86 | 0.44 | 0.09 | 0.852 | F 77% |
| 86 | 8.67 to 8.96 | 0.43 | 0.12 | 0.850 | F 79% |
| 87 | 8.80 to 9.08 | 0.37 | 0.08 | 0.846 | F 77% |
| 88 | 8.89 to 9.15 | 0.29 | 0.04 | 0.844 | F 79% |
| 89 | 9.01 to 9.19 | 0.30 | 0.05 | 0.841 | F 81% |
| 90 | 9.04 to 9.27 | 0.28 | 0.07 | 0.839 | F 82% |
| 91 | 9.15 to 9.37 | 0.29 | 0.11 | 0.837 | F 84% |
| 92 | 9.19 to 9.42 | 0.40 | 0.08 | 0.834 | F 80% |
| 93 | 9.29 to 9.48 | 0.41 | 0.08 | 0.831 | F 87% |
| 94 | 9.36 to 9.50 | 0.43 | 0.06 | 0.830 | F 87% |
| 95 | 9.39 to 9.57 | 0.36 | 0.10 | 0.828 | F 82% |
| 96 | 9.47 to 9.63 | 0.41 | 0.09 | 0.826 | F 79% |
| 97 | 9.66 to 9.78 | 0.27 | 0.04 | 0.821 | F 81% |
| 98 | 9.69 to 9.84 | 0.31 | 0.06 | 0.818 | F 81% |
| 99 | 9.96 to 10.04 | 0.25 | 0.05 | 0.812 | F 84% |
| 100 | 9.98 to 10.10 | 0.27 | 0.05 | 0.811 | F 84% |
| 101 | 10.12 to 10.25 | 0.26 | 0.02 | 0.806 | F 78% |
| 102 | 10.14 to 10.28 | 0.30 | 0.02 | 0.804 | F 74% |
| 103 | 10.35 to 10.43 | 0.28 | 0.02 | 0.798 | F 86% |
| 104 | 10.40 to 10.48 | 0.30 | 0.01 | 0.797 | F 86% |
| 105 | 10.86 to 11.28 | 0.62 | 0.06 | 0.773 | F 72% |
| 106 | 10.91 to 11.37 | 0.64 | 0.05 | 0.771 | F 70% |
| 107 | 11.16 to 11.55 | 0.62 | 0.10 | 0.765 | F 71% |
| 108 | 11.18 to 11.60 | 0.63 | 0.12 | 0.763 | F 70% |
| 109 | 11.38 to 11.76 | 0.70 | 0.03 | 0.759 | F 62% |
| 110 | 11.41 to 11.85 | 0.67 | 0.01 | 0.755 | F 60% |
| 111 | 12.67 to 12.76 | 0.47 | 0.02 | 0.716 | F 83% |
| 112 | 12.68 to 12.83 | 0.48 | 0.01 | 0.714 | F 82% |
| 113 | 14.45 to 14.60 | 0.41 | 0.01 | 0.650 | F 91% |
| 114 | 14.51 to 14.72 | 0.41 | 0.02 | 0.647 | F 90% |
| 115 | 14.86 to 15.01 | 0.56 | 0.01 | 0.634 | F 80% |
| 116 | 14.98 to 15.11 | 0.54 | 0.01 | 0.631 | F 85% |
| 117 | 15.09 to 15.35 | 0.53 | 0.04 | 0.623 | F 86% |
| 118 | 15.12 to 15.41 | 0.52 | 0.03 | 0.620 | F 83% |
| 119 | 15.32 to 15.53 | 0.53 | 0.03 | 0.616 | F 83% |
| 120 | 15.41 to 15.67 | 0.53 | 0.03 | 0.613 | F 81% |
| 121 | 15.56 to 16.12 | 0.45 | 0.03 | 0.600 | F 75% |
| 122 | 15.94 to 16.40 | 0.40 | 0.02 | 0.589 | F 76% |
| 123 | 16.25 to 16.63 | 0.38 | 0.01 | 0.579 | F 78% |
| 124 | 16.36 to 16.70 | 0.38 | 0.03 | 0.573 | F 82% |
| 125 | 16.69 to 17.27 | 0.37 | 0.02 | 0.557 | F 88% |
| 126 | 16.81 to 17.33 | 0.38 | 0.01 | 0.552 | F 86% |
| 127 | 17.44 to 18.22 | 0.24 | 0.02 | 0.525 | F 79% |
| 128 | 17.68 to 18.33 | 0.21 | 0.02 | 0.518 | F 77% |
| 129 | 18.68 to 19.11 | 0.15 | 0.02 | 0.492 | F 89% |
| 130 | 18.81 to 19.14 | 0.16 | 0.02 | 0.489 | F 89% |
| 131 | 19.00 to 19.55 | 0.13 | 0.02 | 0.480 | F 85% |
| 132 | 19.30 to 19.76 | 0.11 | 0.05 | 0.471 | F 84% |
| 133 | 19.75 to 19.95 | 0.02 | 0.03 | 0.460 | F 91% |
| 134 | 19.82 to 20.05 | 0.05 | 0.05 | 0.457 | F 90% |
| 135 | 20.52 to 20.67 | 0.10 | 0.02 | 0.434 | F 84% |
| 136 | 20.64 to 20.70 | 0.12 | 0.02 | 0.432 | F 85% |
| 137 | 20.68 to 20.78 | 0.09 | 0.01 | 0.430 | F 87% |
| 138 | 20.72 to 20.91 | 0.09 | 0.02 | 0.428 | F 86% |
| 139 | 21.29 to 21.40 | 0.02 | 0.01 | 0.411 | F 96% |
| 140 | 21.32 to 21.44 | 0.03 | 0.01 | 0.410 | F 95% |
| 141 | 21.52 to 21.76 | −0.05 | 0.03 | 0.400 | F 78% |
| 142 | 21.68 to 21.85 | −0.04 | 0.04 | 0.396 | F 78% |
| 143 | 21.86 to 22.44 | −0.03 | 0.02 | 0.386 | F 68% |
| 144 | 22.10 to 22.78 | 0.00 | 0.02 | 0.375 | F 66% |
| 145 | 23.14 to 23.34 | 0.07 | 0.01 | 0.353 | F 79% |
| 146 | 23.22 to 23.50 | 0.07 | 0.02 | 0.348 | F 78% |
| 147 | 24.21 to 24.48 | −0.05 | 0.01 | 0.323 | F 60% |
| 148 | 24.37 to 24.70 | −0.02 | 0.01 | 0.317 | F 62% |
| 149 | 24.90 to 25.49 | 0.04 | 0.00 | 0.301 | F 68% |
| 150 | 24.96 to 25.83 | 0.04 | 0.00 | 0.297 | F 66% |

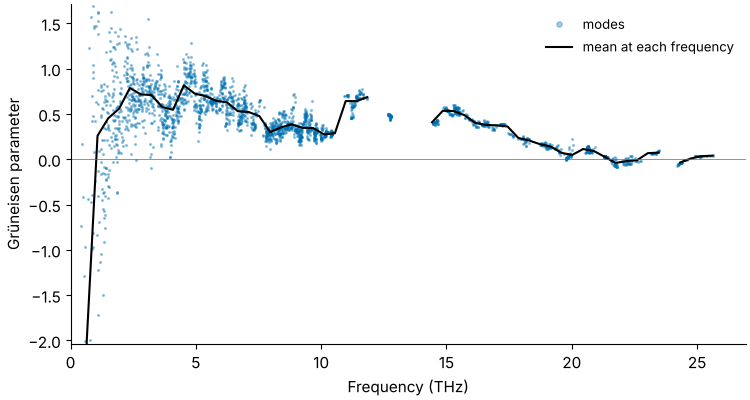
The volume Grüneisen parameters of 2,500 modes of S17 picked at random from the mesh, of which 35 lie outside the plot. A positive one softens as the crystal swells. Modes with a negative one hold 5.0% of the heat capacity at 300 K.

#### Expansion to first order

Warming at a fixed cell builds up a thermal pressure, positive in compression, whose slope with temperature is Σ c·γᵢ/V over the modes, where c is a mode's heat capacity. Letting the cell yield turns that into α = S·Σ c·γ/V. At 300 K, Cv = 2.3981 k per atom and V = 14.114 Å³ per atom, so Cv/V = 2.3459 MPa/K.

| Direction | γ, weighted by heat capacity | Thermal pressure's slope (MPa/K) | α (10⁻⁶/K) |
| --- | --- | --- | --- |
| xx | 0.695 | 1.631 | 47.62 |
| yy | 0.418 | 0.980 | 14.29 |
| zz | −0.065 | −0.154 | −19.99 |
| yz | 0.000 | 0.000 | 0.00 |
| xz | −0.260 | −0.609 | 5.45 |
| xy | 0.000 | 0.000 | 0.00 |

The first three add up to a volume coefficient of 41.9×10⁻⁶/K, and the shears are engineering strains. The tensor's principal values are −20.1, 14.3, 47.7×10⁻⁶/K. Zero-point motion alone swells the static cell by 1.12% in volume. The heat capacity at constant pressure adds T·V·α·C·α, which is 0.0280 k per atom at 300 K.

| T (K) | γ = αBV/Cv | α along a (10⁻⁶/K) | along b | along c | α volume | Volume over the static one (%) | Cp (J/(K mol of atoms)) |
| --- | --- | --- | --- | --- | --- | --- | --- |
| 30 | −0.954 | 19.24 | −4.81 | −4.70 | −17.64 | 1.050 | 2.364 |
| 40 | −0.374 | 24.75 | −3.33 | −6.27 | −10.42 | 1.036 | 3.559 |
| 50 | −0.110 | 28.69 | −1.78 | −6.98 | −4.08 | 1.029 | 4.760 |
| 75 | 0.140 | 34.87 | 2.01 | −7.16 | 8.37 | 1.035 | 7.642 |
| 100 | 0.217 | 38.57 | 5.19 | −6.68 | 17.31 | 1.068 | 10.172 |
| 125 | 0.248 | 41.08 | 7.64 | −6.06 | 23.86 | 1.120 | 12.292 |
| 150 | 0.261 | 42.90 | 9.49 | −5.43 | 28.75 | 1.186 | 14.056 |
| 200 | 0.269 | 45.30 | 11.95 | −4.35 | 35.32 | 1.347 | 16.784 |
| 250 | 0.269 | 46.75 | 13.39 | −3.54 | 39.33 | 1.535 | 18.745 |
| 300 | 0.267 | 47.67 | 14.29 | −2.96 | 41.92 | 1.738 | 20.172 |
| 350 | 0.265 | 48.29 | 14.88 | −2.54 | 43.65 | 1.953 | 21.227 |
| 400 | 0.263 | 48.72 | 15.29 | −2.24 | 44.87 | 2.174 | 22.020 |
| 450 | 0.261 | 49.03 | 15.57 | −2.01 | 45.74 | 2.401 | 22.630 |
| 500 | 0.260 | 49.26 | 15.78 | −1.84 | 46.39 | 2.631 | 23.108 |
| 600 | 0.258 | 49.57 | 16.06 | −1.60 | 47.27 | 3.100 | 23.803 |

Under 30 K the mesh is too coarse for the few modes that count. By 700 K the strain from warming has passed 1.7% in the mean or 3% in one direction, and a theory of first order gives no value.

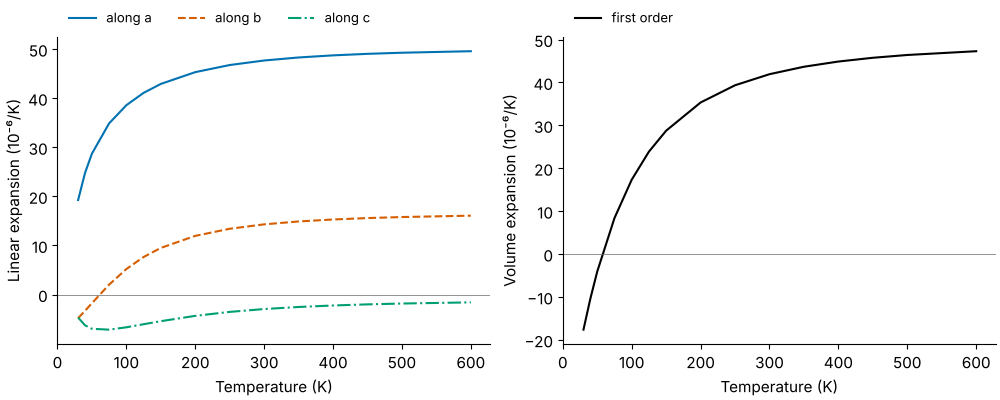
The coefficients of thermal expansion of S17, along the conventional cell's axes to first order (left) and of its volume (right). The first-order curves end before the strain from warming passes 1.7% in the mean or 3% in one direction.

#### The quasi-harmonic approximation over volume

At each of these volumes the cell's shape and the atoms were relaxed in the static potential, and the phonons were calculated again. Energies are in meV per atom, the static one being measured from the static minimum.

| Change (%) | Volume (Å³/atom) | Static energy | Static pressure (GPa) | Lowest mode (THz) | Mean (THz) | Phonons' free energy at 0 K | 300 K | 600 K | 900 K | In the fit |
| --- | --- | --- | --- | --- | --- | --- | --- | --- | --- | --- |
| −3.5 | 13.620 | 0.91 | 0.615 | 0.40i | 9.497 | 58.92 | 20.88 | −80.92 | −220.10 | no |
| −2.0 | 13.831 | 0.28 | 0.330 | 0.40i | 9.452 | 58.64 | 20.09 | −82.40 | −222.28 | no |
| −1.0 | 13.973 | 0.07 | 0.156 | 0.49i | 9.420 | 58.44 | 19.91 | −82.46 | −222.15 | no |
| 0.0 | 14.114 | 0.00 | 0.000 | 0.45i | 9.395 | 58.29 | 19.40 | −83.48 | −223.70 | no |
| 1.0 | 14.255 | 0.06 | −0.143 | 0.44i | 9.373 | 58.15 | 18.94 | −84.46 | −225.25 | no |
| 2.0 | 14.396 | 0.25 | −0.275 | 0.44i | 9.352 | 58.02 | 18.61 | −85.10 | −226.23 | no |
| 3.5 | 14.608 | 0.73 | −0.449 | 0.44i | 9.322 | 57.83 | 18.18 | −85.88 | −227.37 | no |
| 5.0 | 14.819 | 1.42 | −0.590 | 0.45i | 9.294 | 57.66 | 17.70 | −86.77 | −228.67 | no |
| 7.0 | 15.102 | 2.58 | −0.721 | 0.48i | 9.264 | 57.48 | 17.21 | −87.64 | −229.91 | no |
| 9.5 | 15.455 | 4.26 | −0.787 | 0.52i | 9.240 | 57.33 | 16.77 | −88.39 | −230.92 | no |

Modes that are imaginary or under 0.1 THz are left out of the sums, and take their entropy with them. So the fit uses the longest run of volumes round the static one in which a real lowest mode keeps a third of its frequency, the share that is left out changes by under 0.05%, the cell relaxed, and the results lie on smooth curves.

Fewer than five volumes remain, or the least free energy lies outside them even at 0 K, so this route gives no value.

#### Error bars

A repeat of S17 in a supercell of 250 atoms had 0.62% of its interpolated modes imaginary beyond 0.3i THz, so it gives no value, and the results are sensitive to those settings.

No second calculation gave a value, so there is no error bar.

### The polymorph's values

| At 300 K | Value | Error bar | The bar covers |
| --- | --- | --- | --- |
| Volume expansion, first order (10⁻⁶/K) | 41.9 | not calculated | nothing |
| Grüneisen parameter, αBV/Cv | 0.27 | not calculated | nothing |
| Cp (J/(K mol of atoms)) | 20.17 | not calculated | nothing |
| Vibrational entropy (J/(K mol of atoms)) | 24.84 | not calculated | nothing |
| Static bulk modulus (GPa) | 14.9 | not calculated | nothing |
| Cp (J/(g K)) | 0.635 | not calculated | nothing |
| Debye temperature of the hot limit, from the mean square frequency (K) | 710 | not calculated | nothing |

The linear expansion of S17 at 300 K, to first order and in 10⁻⁶/K, is:

| Run | Along a | Along b | Along c | Least principal value | Middle | Greatest |
| --- | --- | --- | --- | --- | --- | --- |
| Main | 47.7 | 14.3 | −3.0 | −20.1 | 14.3 | 47.7 |

As a test, six supercells were drawn from the harmonic phonons' own distribution of displacements, with zero-point motion. This is the rms force that the harmonic constants miss in them, as a share of the whole, at the first of 100, 300 and 600 K where it passes 40%. A large share need not shift an element's mean frequency much.

| T (K) | All atoms of S17 | F | V | Sb | Ce |
| --- | --- | --- | --- | --- | --- |
| 300 | 37% | 41% | 31% | 33% | 31% |
| 600 | 56% | 63% | 43% | 44% | 42% |

No bar covers anharmonicity beyond the quasi-harmonic level or the functional's error. A repeat of S17 in a supercell of 250 atoms had 0.62% of its interpolated modes imaginary beyond 0.3i THz, so it gives no value, and the results are sensitive to those settings. For S17 the route over volume gave too little to compare with, so the expansion's bar lacks the two theories' difference, which may be its largest part. With the force constants interpolated between the supercell's own wave vectors, S17 has imaginary modes down to 0.49i THz, which are left out of any sum that meets them. At q = (1/2, −1/2, 1/2) in the conventional cell's reciprocal axes, interpolation gives 0.49i THz, and a supercell that holds that wave vector gives 0.39i THz. So the structure may distort when cold, and values that hang on the lowest modes are unsure. The potential has no spins, so magnetic order, its heat capacity and its coupling to the lattice are left out. In S17 56% of the rms force at 600 K isn't harmonic, so its values at that temperature and above are rough. For F in S17 41% of the rms force isn't harmonic at 300 K, so that element's motion is rough from there. No separate long-range electric term is added to the phonons, so the splitting of longitudinal from transverse optical modes is missing at Γ and rough near it. Values above room temperature assume that the phase survives.

## Thermal conductivity of the lattice of polymorph S17

The phonons here are calculated in the learned interatomic potential that was used for the structure search.

Phonons carry heat in two ways. Each mode travels as a particle until it is scattered, which gives κ = Σ c·v·v·τ/V from its heat capacity c, group velocity v and lifetime τ. Where branches lie closer together than their widths, heat also passes between them like a wave. That second part, the coherence, comes from the terms of the Green–Kubo formula that join two different branches at one wave vector, each weighted by a Lorentzian of their difference in frequency with the sum of their widths. It is negligible in simple crystals, but its share grows with temperature, and it can dominate in large or soft cells. Both need the modes' widths, and so the cubic part of the energy.

### Polymorph S17

The structure (50 atoms in the primitive cell) is at rest in the potential, and its harmonic constants come from a supercell of 400 atoms.

#### How anharmonic it is

Six supercells were drawn at each temperature from the harmonic phonons' own distribution of displacements, with zero-point motion and without modes under 0.3 THz. The measure is the rms of the force that the harmonic constants miss, over the rms of the whole force. Perturbation theory is taken here to be rough where that passes 0.4.

| T (K) | All atoms | F | V | Sb | Ce |
| --- | --- | --- | --- | --- | --- |
| 100 | 0.223 | 0.232 | 0.211 | 0.215 | 0.209 |
| 300 | 0.375 | 0.414 | 0.309 | 0.329 | 0.308 |
| 600 | 0.563 | 0.631 | 0.429 | 0.444 | 0.424 |

#### Third-order force constants

Each atom of the primitive cell was moved by ±0.03 Å along each axis, together with each atom within 5.21 Å of it, in a supercell of 150 atoms. That took 75,096 supercells. From the force F on a third atom, Φ = −[F(+,+) − F(+,−) − F(−,+) + F(−,−)]/(4h²), where h is the step. The constants were kept for the 42,362 ordered sets of three atoms, the first in the primitive cell, that all lie within that range of one another. They should not depend on the order of the three, and averaging over the orders changed them by 0.29%. They should also sum to zero over any one atom, since moving the whole crystal costs nothing. The cut-off breaks that rule slightly, and restoring it changed them by 1.24%.

#### Widths

A mode decays into two others, or merges with one, at a rate given by the golden rule, and its width is that rate over 2π. The sum runs over a mesh of 84 wave vectors, of which 28 are distinct, with tetrahedra for the conservation of energy. Natural isotopes add a width that doesn't depend on temperature. Widths here are full widths in THz, and a lifetime is τ = 1/(2π × width). These are the optical modes at Γ. The rule fails for a mode that is wider than its frequency, and overstates the isotopes' width in a flat branch. No separate long-range electric term is added to the phonons, so the splitting of longitudinal from transverse optical modes is missing at Γ and rough near it.

| Mode | THz | Width at 100 K | 300 K | 600 K | From isotopes | Lifetime at 300 K (ps) |
| --- | --- | --- | --- | --- | --- | --- |
| 4 | 0.64 | overdamped | overdamped | overdamped | 0.0000 | overdamped |
| 5 | 0.79 | 0.0956 | 0.2960 | 0.5942 | 0.0000 | 0.538 |
| 6 | 1.04 | 0.1041 | 0.3215 | 0.6453 | 0.0000 | 0.495 |
| 7 | 1.17 | overdamped | overdamped | overdamped | 0.0000 | overdamped |
| 8 | 1.24 | 0.5734 | overdamped | overdamped | 0.0000 | overdamped |
| 9 | 1.50 | 0.3718 | 1.1279 | overdamped | 0.0000 | 0.141 |
| 10 | 1.62 | 0.2373 | 0.7257 | 1.4554 | 0.0000 | 0.219 |
| 11 | 1.63 | 0.1382 | 0.4279 | 0.8594 | 0.0000 | 0.372 |
| 12 | 1.78 | 0.2347 | 0.7183 | 1.4407 | 0.0000 | 0.222 |
| 13 | 1.84 | 0.0844 | 0.2664 | 0.5371 | 0.0000 | 0.597 |
| 14 | 1.87 | 0.2275 | 0.6966 | 1.3973 | 0.0000 | 0.228 |
| 15 | 2.21 | 0.2883 | 0.8753 | 1.7540 | 0.0000 | 0.182 |
| 16 | 2.28 | 0.1753 | 0.5428 | 1.0908 | 0.0000 | 0.293 |
| 17 | 2.30 | 0.2230 | 0.6858 | 1.3768 | 0.0000 | 0.232 |
| 18 | 2.32 | 0.1331 | 0.4211 | 0.8489 | 0.0000 | 0.378 |
| 19 | 2.38 | 0.1294 | 0.4055 | 0.8161 | 0.0000 | 0.393 |
| 20 | 2.47 | 0.0861 | 0.2731 | 0.5505 | 0.0000 | 0.583 |
| 21 | 2.55 | 0.1042 | 0.3319 | 0.6706 | 0.0000 | 0.480 |
| 22 | 2.60 | 0.1352 | 0.4307 | 0.8692 | 0.0000 | 0.370 |
| 23 | 2.84 | 0.1355 | 0.4308 | 0.8685 | 0.0000 | 0.369 |
| 24 | 2.97 | 0.1666 | 0.5228 | 1.0522 | 0.0000 | 0.304 |
| 25 | 3.07 | 0.1513 | 0.4757 | 0.9582 | 0.0000 | 0.335 |
| 26 | 3.11 | 0.1436 | 0.4579 | 0.9256 | 0.0000 | 0.348 |
| 27 | 3.22 | 0.1203 | 0.3870 | 0.7830 | 0.0000 | 0.411 |
| 28 | 3.29 | 0.1095 | 0.3589 | 0.7292 | 0.0000 | 0.443 |
| 29 | 3.40 | 0.1524 | 0.4833 | 0.9751 | 0.0000 | 0.329 |
| 30 | 3.44 | 0.1238 | 0.4003 | 0.8105 | 0.0000 | 0.398 |
| 31 | 3.53 | 0.1130 | 0.3665 | 0.7433 | 0.0000 | 0.434 |
| 32 | 3.60 | 0.1289 | 0.4106 | 0.8301 | 0.0000 | 0.388 |
| 33 | 3.76 | 0.0901 | 0.3075 | 0.6297 | 0.0000 | 0.518 |
| 34 | 3.81 | 0.1295 | 0.4156 | 0.8404 | 0.0000 | 0.383 |
| 35 | 3.85 | 0.2084 | 0.6474 | 1.3036 | 0.0000 | 0.246 |
| 36 | 3.88 | 0.1065 | 0.3570 | 0.7309 | 0.0000 | 0.446 |
| 37 | 3.92 | 0.1145 | 0.3737 | 0.7600 | 0.0000 | 0.426 |
| 38 | 4.09 | 0.1327 | 0.4260 | 0.8650 | 0.0001 | 0.374 |
| 39 | 4.23 | 0.1138 | 0.3813 | 0.7773 | 0.0001 | 0.417 |
| 40 | 4.24 | 0.1356 | 0.4423 | 0.8994 | 0.0001 | 0.360 |
| 41 | 4.46 | 0.1079 | 0.3450 | 0.7014 | 0.0000 | 0.461 |
| 42 | 4.57 | 0.1175 | 0.3813 | 0.7741 | 0.0000 | 0.417 |
| 43 | 4.60 | 0.1011 | 0.3475 | 0.7112 | 0.0000 | 0.458 |
| 44 | 4.82 | 0.1500 | 0.4734 | 0.9590 | 0.0000 | 0.336 |
| 45 | 4.91 | 0.1582 | 0.5005 | 1.0129 | 0.0000 | 0.318 |
| 46 | 5.06 | 0.1560 | 0.4934 | 0.9981 | 0.0000 | 0.323 |
| 47 | 5.17 | 0.1199 | 0.3782 | 0.7652 | 0.0000 | 0.421 |
| 48 | 5.21 | 0.2452 | 0.7635 | 1.5388 | 0.0000 | 0.208 |
| 49 | 5.26 | 0.1838 | 0.5847 | 1.1821 | 0.0000 | 0.272 |
| 50 | 5.36 | 0.2012 | 0.6325 | 1.2807 | 0.0000 | 0.252 |
| 51 | 5.40 | 0.2872 | 0.8864 | 1.7850 | 0.0000 | 0.180 |
| 52 | 5.45 | 0.1984 | 0.6258 | 1.2646 | 0.0000 | 0.254 |
| 53 | 5.45 | 0.1456 | 0.4936 | 1.0100 | 0.0000 | 0.322 |
| 54 | 5.59 | 0.1797 | 0.5816 | 1.1799 | 0.0000 | 0.274 |
| 55 | 5.70 | 0.1487 | 0.4687 | 0.9506 | 0.0000 | 0.340 |
| 56 | 5.93 | 0.1262 | 0.4008 | 0.8138 | 0.0000 | 0.397 |
| 57 | 6.04 | 0.1218 | 0.3873 | 0.7889 | 0.0000 | 0.411 |
| 58 | 6.11 | 0.2102 | 0.6432 | 1.2954 | 0.0000 | 0.247 |
| 59 | 6.19 | 0.2137 | 0.6578 | 1.3262 | 0.0000 | 0.242 |
| 60 | 6.23 | 0.2206 | 0.6692 | 1.3481 | 0.0000 | 0.238 |
| 61 | 6.29 | 0.1509 | 0.4874 | 0.9974 | 0.0000 | 0.327 |
| 62 | 6.48 | 0.1344 | 0.4180 | 0.8459 | 0.0000 | 0.381 |
| 63 | 6.64 | 0.0798 | 0.2645 | 0.5420 | 0.0000 | 0.602 |
| 64 | 6.81 | 0.1688 | 0.5222 | 1.0552 | 0.0000 | 0.305 |
| 65 | 6.87 | 0.1483 | 0.4563 | 0.9228 | 0.0000 | 0.349 |
| 66 | 6.93 | 0.1350 | 0.4201 | 0.8510 | 0.0000 | 0.379 |
| 67 | 6.99 | 0.1111 | 0.3364 | 0.6776 | 0.0000 | 0.473 |
| 68 | 7.05 | 0.1631 | 0.4990 | 1.0085 | 0.0000 | 0.319 |
| 69 | 7.18 | 0.0927 | 0.3093 | 0.6376 | 0.0000 | 0.515 |
| 70 | 7.33 | 0.1133 | 0.3512 | 0.7138 | 0.0000 | 0.453 |
| 71 | 7.64 | 0.1117 | 0.3572 | 0.7363 | 0.0000 | 0.446 |
| 72 | 7.74 | 0.1193 | 0.3838 | 0.7903 | 0.0001 | 0.415 |
| 73 | 7.87 | 0.1038 | 0.3026 | 0.6081 | 0.0002 | 0.526 |
| 74 | 7.90 | 0.0870 | 0.2506 | 0.5024 | 0.0001 | 0.635 |
| 75 | 7.93 | 0.0934 | 0.2699 | 0.5423 | 0.0000 | 0.590 |
| 76 | 8.08 | 0.1194 | 0.3497 | 0.7037 | 0.0000 | 0.455 |
| 77 | 8.09 | 0.1006 | 0.2889 | 0.5787 | 0.0001 | 0.551 |
| 78 | 8.19 | 0.1433 | 0.4239 | 0.8536 | 0.0000 | 0.375 |
| 79 | 8.31 | 0.1123 | 0.3017 | 0.5988 | 0.0002 | 0.527 |
| 80 | 8.32 | 0.1546 | 0.4274 | 0.8518 | 0.0001 | 0.372 |
| 81 | 8.38 | 0.1408 | 0.4139 | 0.8327 | 0.0001 | 0.384 |
| 82 | 8.55 | 0.1434 | 0.4311 | 0.8748 | 0.0000 | 0.369 |
| 83 | 8.71 | 0.1113 | 0.3368 | 0.6821 | 0.0002 | 0.472 |
| 84 | 8.72 | 0.1389 | 0.4119 | 0.8291 | 0.0001 | 0.386 |
| 85 | 8.83 | 0.1307 | 0.3771 | 0.7583 | 0.0004 | 0.422 |
| 86 | 8.86 | 0.1610 | 0.4765 | 0.9604 | 0.0001 | 0.334 |
| 87 | 8.91 | 0.1728 | 0.4983 | 0.9985 | 0.0000 | 0.319 |
| 88 | 9.17 | 0.1460 | 0.4228 | 0.8482 | 0.0001 | 0.376 |
| 89 | 9.17 | 0.1543 | 0.4559 | 0.9185 | 0.0000 | 0.349 |
| 90 | 9.22 | 0.1703 | 0.5065 | 1.0182 | 0.0000 | 0.314 |
| 91 | 9.26 | 0.2919 | 0.8675 | 1.7403 | 0.0000 | 0.183 |
| 92 | 9.37 | 0.1466 | 0.4345 | 0.8786 | 0.0000 | 0.366 |
| 93 | 9.47 | 0.2169 | 0.6156 | 1.2302 | 0.0000 | 0.259 |
| 94 | 9.48 | 0.1909 | 0.5505 | 1.1043 | 0.0000 | 0.289 |
| 95 | 9.51 | 0.4261 | 1.2427 | 2.4900 | 0.0000 | 0.128 |
| 96 | 9.57 | 0.6252 | 1.8032 | 3.6006 | 0.0000 | 0.0883 |
| 97 | 9.71 | 0.1713 | 0.5036 | 1.0171 | 0.0000 | 0.316 |
| 98 | 9.80 | 0.1484 | 0.4375 | 0.8875 | 0.0000 | 0.364 |
| 99 | 10.02 | 0.1652 | 0.4693 | 0.9401 | 0.0001 | 0.339 |
| 100 | 10.05 | 0.1425 | 0.3890 | 0.7767 | 0.0000 | 0.409 |
| 101 | 10.19 | 0.1224 | 0.3344 | 0.6680 | 0.0001 | 0.476 |
| 102 | 10.22 | 0.1376 | 0.3798 | 0.7599 | 0.0000 | 0.419 |
| 103 | 10.43 | 0.1674 | 0.4560 | 0.9152 | 0.0001 | 0.349 |
| 104 | 10.44 | 0.1407 | 0.3989 | 0.8143 | 0.0001 | 0.399 |
| 105 | 10.82 | 0.2208 | 0.6264 | 1.2593 | 0.0000 | 0.254 |
| 106 | 10.95 | 0.2524 | 0.7404 | 1.4967 | 0.0000 | 0.215 |
| 107 | 11.18 | 0.2160 | 0.6801 | 1.3919 | 0.0001 | 0.234 |
| 108 | 11.19 | 0.2261 | 0.6648 | 1.3441 | 0.0001 | 0.239 |
| 109 | 11.40 | 0.4605 | 1.3363 | 2.6822 | 0.0001 | 0.119 |
| 110 | 11.43 | 0.5027 | 1.4484 | 2.9008 | 0.0001 | 0.110 |
| 111 | 12.67 | 0.3127 | 0.8348 | 1.6840 | 0.0000 | 0.191 |
| 112 | 12.68 | 0.3010 | 0.8110 | 1.6385 | 0.0000 | 0.196 |
| 113 | 14.46 | 0.3120 | 0.7655 | 1.5160 | 0.0000 | 0.208 |
| 114 | 14.56 | 0.3265 | 0.7431 | 1.4553 | 0.0000 | 0.214 |
| 115 | 14.85 | 0.2727 | 0.7483 | 1.4926 | 0.0000 | 0.213 |
| 116 | 15.04 | 0.3278 | 0.8211 | 1.6159 | 0.0000 | 0.194 |
| 117 | 15.09 | 0.2683 | 0.7255 | 1.4406 | 0.0000 | 0.219 |
| 118 | 15.10 | 0.3516 | 0.8631 | 1.6902 | 0.0000 | 0.184 |
| 119 | 15.34 | 0.2817 | 0.7716 | 1.5411 | 0.0000 | 0.206 |
| 120 | 15.56 | 0.5731 | 1.6193 | 3.2318 | 0.0000 | 0.0983 |
| 121 | 15.58 | 0.3166 | 0.8271 | 1.6390 | 0.0000 | 0.192 |
| 122 | 16.18 | 0.2845 | 0.7236 | 1.4277 | 0.0000 | 0.220 |
| 123 | 16.27 | 0.2254 | 0.5490 | 1.0770 | 0.0000 | 0.290 |
| 124 | 16.68 | 0.2006 | 0.4800 | 0.9359 | 0.0000 | 0.332 |
| 125 | 16.71 | 0.2215 | 0.5037 | 0.9736 | 0.0000 | 0.316 |
| 126 | 16.97 | 0.2794 | 0.6412 | 1.2457 | 0.0000 | 0.248 |
| 127 | 17.42 | 0.2582 | 0.5772 | 1.1185 | 0.0000 | 0.276 |
| 128 | 17.98 | 0.2183 | 0.5209 | 1.0143 | 0.0000 | 0.306 |
| 129 | 18.91 | 0.2794 | 0.5714 | 1.0801 | 0.0000 | 0.279 |
| 130 | 18.94 | 0.2850 | 0.5855 | 1.1052 | 0.0000 | 0.272 |
| 131 | 19.28 | 0.2266 | 0.4970 | 0.9493 | 0.0000 | 0.320 |
| 132 | 19.69 | 0.4966 | 1.4184 | 2.8229 | 0.0000 | 0.112 |
| 133 | 19.94 | 0.3315 | 0.6791 | 1.2787 | 0.0000 | 0.234 |
| 134 | 19.96 | 0.5371 | 1.4344 | 2.8205 | 0.0001 | 0.111 |
| 135 | 20.52 | 0.9988 | 3.0744 | 6.1787 | 0.0000 | 0.0518 |
| 136 | 20.66 | 0.2015 | 0.5671 | 1.1263 | 0.0079 | 0.277 |
| 137 | 20.68 | 0.0697 | 0.1808 | 0.3545 | 0.0022 | 0.869 |
| 138 | 20.82 | 0.3689 | 0.9944 | 1.9579 | 0.0022 | 0.160 |
| 139 | 21.32 | 0.2136 | 0.4340 | 0.8150 | 0.0000 | 0.367 |
| 140 | 21.41 | 0.2214 | 0.4631 | 0.8739 | 0.0001 | 0.344 |
| 141 | 21.52 | 0.2569 | 0.6468 | 1.2623 | 0.0000 | 0.246 |
| 142 | 21.82 | 0.1851 | 0.4298 | 0.8257 | 0.0057 | 0.365 |
| 143 | 21.90 | 0.4375 | 0.8512 | 1.5835 | 0.0000 | 0.187 |
| 144 | 22.36 | 0.3851 | 0.6614 | 1.1919 | 0.0001 | 0.241 |
| 145 | 23.15 | 0.3931 | 0.6735 | 1.2129 | 0.0000 | 0.236 |
| 146 | 23.35 | 0.1297 | 0.2959 | 0.5648 | 0.0001 | 0.538 |
| 147 | 24.24 | 0.0841 | 0.1755 | 0.3293 | 0.0001 | 0.907 |
| 148 | 24.71 | 0.0914 | 0.1974 | 0.3723 | 0.0000 | 0.806 |
| 149 | 25.19 | 0.0714 | 0.1416 | 0.2624 | 0.0001 | 1.12 |
| 150 | 25.34 | 0.0803 | 0.1598 | 0.2959 | 0.0001 | 0.996 |

Over the whole mesh at 300 K, with the branches numbered by frequency and the means weighted by heat capacity:

| Branch | Mean THz | Heat capacity (kJ/(m³ K)) | Mean speed (km/s) | Mean width (THz) | Particle conductivity (mW/(m K)) |
| --- | --- | --- | --- | --- | --- |
| 1 | 0.30 | 12.8 | 2.331 | overdamped | 4.6 |
| 2 | 0.57 | 19.3 | 1.132 | overdamped | 1.6 |
| 3 | 0.88 | 19.3 | 0.937 | overdamped | 1.5 |
| 4 | 1.01 | 19.5 | 0.623 | 0.9759 | 0.7 |
| 5 | 1.13 | 19.5 | 0.858 | 0.9152 | 1.5 |
| 6 | 1.24 | 19.5 | 0.670 | 0.9735 | 1.1 |
| 7 | 1.35 | 19.5 | 0.581 | overdamped | 0.5 |
| 8 | 1.47 | 19.5 | 0.693 | 1.1206 | 0.8 |
| 9 | 1.59 | 19.5 | 0.517 | 0.6291 | 0.7 |
| 10 | 1.68 | 19.4 | 0.462 | 0.5711 | 0.5 |
| 11 | 1.78 | 19.4 | 0.441 | 0.5276 | 0.6 |
| 12 | 1.86 | 19.4 | 0.447 | 0.5648 | 0.7 |
| 13 | 1.93 | 19.4 | 0.390 | 0.4972 | 0.4 |
| 14 | 2.00 | 19.4 | 0.423 | 0.4643 | 0.5 |
| 15 | 2.16 | 19.4 | 0.452 | 0.4768 | 0.5 |
| 16 | 2.25 | 19.4 | 0.290 | 0.4630 | 0.3 |
| 17 | 2.33 | 19.3 | 0.285 | 0.4104 | 0.3 |
| 18 | 2.40 | 19.3 | 0.273 | 0.4375 | 0.2 |
| 19 | 2.47 | 19.3 | 0.302 | 0.3994 | 0.3 |
| 20 | 2.55 | 19.3 | 0.362 | 0.3774 | 0.5 |
| 21 | 2.64 | 19.3 | 0.372 | 0.3803 | 0.5 |
| 22 | 2.71 | 19.3 | 0.395 | 0.4033 | 0.6 |
| 23 | 2.84 | 19.2 | 0.344 | 0.4296 | 0.4 |
| 24 | 2.93 | 19.2 | 0.344 | 0.4335 | 0.4 |
| 25 | 3.02 | 19.2 | 0.364 | 0.4374 | 0.4 |
| 26 | 3.10 | 19.2 | 0.379 | 0.4553 | 0.4 |
| 27 | 3.20 | 19.1 | 0.409 | 0.4304 | 0.6 |
| 28 | 3.29 | 19.1 | 0.256 | 0.4331 | 0.2 |
| 29 | 3.38 | 19.1 | 0.342 | 0.4258 | 0.4 |
| 30 | 3.47 | 19.1 | 0.410 | 0.4370 | 0.6 |
| 31 | 3.57 | 19.0 | 0.374 | 0.4309 | 0.4 |
| 32 | 3.66 | 19.0 | 0.263 | 0.4312 | 0.2 |
| 33 | 3.74 | 19.0 | 0.339 | 0.3930 | 0.4 |
| 34 | 3.82 | 19.0 | 0.404 | 0.3885 | 0.6 |
| 35 | 3.92 | 18.9 | 0.321 | 0.3943 | 0.4 |
| 36 | 4.00 | 18.9 | 0.335 | 0.4033 | 0.3 |
| 37 | 4.12 | 18.9 | 0.403 | 0.3744 | 0.5 |
| 38 | 4.19 | 18.8 | 0.341 | 0.3649 | 0.4 |
| 39 | 4.28 | 18.8 | 0.214 | 0.4090 | 0.1 |
| 40 | 4.34 | 18.8 | 0.324 | 0.4163 | 0.3 |
| 41 | 4.54 | 18.7 | 0.258 | 0.3885 | 0.2 |
| 42 | 4.61 | 18.7 | 0.239 | 0.3788 | 0.2 |
| 43 | 4.70 | 18.7 | 0.315 | 0.3920 | 0.3 |
| 44 | 4.79 | 18.6 | 0.272 | 0.4602 | 0.2 |
| 45 | 4.94 | 18.6 | 0.201 | 0.4936 | 0.1 |
| 46 | 5.00 | 18.6 | 0.209 | 0.4730 | 0.1 |
| 47 | 5.13 | 18.5 | 0.147 | 0.5249 | 0.0 |
| 48 | 5.19 | 18.5 | 0.187 | 0.5653 | 0.1 |
| 49 | 5.26 | 18.4 | 0.214 | 0.7527 | 0.1 |
| 50 | 5.32 | 18.4 | 0.205 | 0.7076 | 0.1 |
| 51 | 5.39 | 18.4 | 0.195 | 0.6281 | 0.1 |
| 52 | 5.44 | 18.4 | 0.199 | 0.6026 | 0.1 |
| 53 | 5.57 | 18.3 | 0.213 | 0.4849 | 0.1 |
| 54 | 5.64 | 18.3 | 0.236 | 0.4561 | 0.2 |
| 55 | 5.82 | 18.2 | 0.349 | 0.4579 | 0.3 |
| 56 | 5.95 | 18.2 | 0.355 | 0.4567 | 0.3 |
| 57 | 6.06 | 18.1 | 0.241 | 0.4685 | 0.1 |
| 58 | 6.12 | 18.1 | 0.248 | 0.4962 | 0.2 |
| 59 | 6.24 | 18.0 | 0.263 | 0.4259 | 0.2 |
| 60 | 6.28 | 18.0 | 0.239 | 0.4850 | 0.2 |
| 61 | 6.42 | 17.9 | 0.301 | 0.5694 | 0.2 |
| 62 | 6.51 | 17.9 | 0.251 | 0.5306 | 0.1 |
| 63 | 6.68 | 17.8 | 0.201 | 0.4041 | 0.1 |
| 64 | 6.74 | 17.8 | 0.203 | 0.4556 | 0.1 |
| 65 | 6.81 | 17.7 | 0.277 | 0.4216 | 0.2 |
| 66 | 6.87 | 17.7 | 0.238 | 0.4032 | 0.2 |
| 67 | 6.95 | 17.7 | 0.173 | 0.4242 | 0.1 |
| 68 | 7.00 | 17.6 | 0.242 | 0.4474 | 0.2 |
| 69 | 7.23 | 17.5 | 0.287 | 0.3740 | 0.3 |
| 70 | 7.30 | 17.5 | 0.338 | 0.3593 | 0.4 |
| 71 | 7.63 | 17.3 | 0.577 | 0.3692 | 1.1 |
| 72 | 7.67 | 17.3 | 0.558 | 0.3488 | 1.2 |
| 73 | 7.84 | 17.2 | 0.196 | 0.2892 | 0.2 |
| 74 | 7.88 | 17.2 | 0.183 | 0.2877 | 0.1 |
| 75 | 7.93 | 17.1 | 0.251 | 0.3012 | 0.3 |
| 76 | 7.97 | 17.1 | 0.272 | 0.3192 | 0.3 |
| 77 | 8.06 | 17.1 | 0.277 | 0.3622 | 0.2 |
| 78 | 8.14 | 17.0 | 0.256 | 0.3873 | 0.2 |
| 79 | 8.24 | 17.0 | 0.215 | 0.3432 | 0.2 |
| 80 | 8.30 | 16.9 | 0.225 | 0.3510 | 0.2 |
| 81 | 8.40 | 16.9 | 0.258 | 0.3663 | 0.3 |
| 82 | 8.46 | 16.8 | 0.267 | 0.3789 | 0.2 |
| 83 | 8.54 | 16.8 | 0.350 | 0.3562 | 0.4 |
| 84 | 8.60 | 16.7 | 0.288 | 0.3510 | 0.3 |
| 85 | 8.73 | 16.7 | 0.296 | 0.4017 | 0.2 |
| 86 | 8.80 | 16.6 | 0.375 | 0.4002 | 0.4 |
| 87 | 8.92 | 16.6 | 0.355 | 0.4629 | 0.4 |
| 88 | 9.00 | 16.5 | 0.303 | 0.4576 | 0.2 |
| 89 | 9.10 | 16.4 | 0.238 | 0.5200 | 0.1 |
| 90 | 9.15 | 16.4 | 0.336 | 0.5333 | 0.3 |
| 91 | 9.22 | 16.4 | 0.241 | 0.6317 | 0.1 |
| 92 | 9.31 | 16.3 | 0.379 | 0.5969 | 0.3 |
| 93 | 9.40 | 16.3 | 0.180 | 0.8438 | 0.1 |
| 94 | 9.43 | 16.2 | 0.201 | 0.9522 | 0.1 |
| 95 | 9.48 | 16.2 | 0.256 | 0.7927 | 0.1 |
| 96 | 9.56 | 16.2 | 0.226 | 0.8167 | 0.1 |
| 97 | 9.72 | 16.1 | 0.216 | 0.5940 | 0.1 |
| 98 | 9.79 | 16.0 | 0.206 | 0.6495 | 0.1 |
| 99 | 9.99 | 15.9 | 0.117 | 0.3772 | 0.0 |
| 100 | 10.02 | 15.9 | 0.164 | 0.3673 | 0.1 |
| 101 | 10.17 | 15.8 | 0.195 | 0.3406 | 0.1 |
| 102 | 10.22 | 15.7 | 0.182 | 0.3752 | 0.1 |
| 103 | 10.40 | 15.6 | 0.118 | 0.4439 | 0.0 |
| 104 | 10.43 | 15.6 | 0.132 | 0.4444 | 0.0 |
| 105 | 11.13 | 15.1 | 0.419 | 0.7048 | 0.3 |
| 106 | 11.18 | 15.1 | 0.441 | 0.7641 | 0.3 |
| 107 | 11.36 | 15.0 | 0.454 | 0.7770 | 0.3 |
| 108 | 11.41 | 14.9 | 0.385 | 0.8810 | 0.2 |
| 109 | 11.52 | 14.9 | 0.453 | 1.4560 | 0.1 |
| 110 | 11.63 | 14.8 | 0.512 | 1.5473 | 0.2 |
| 111 | 12.71 | 14.0 | 0.139 | 0.7769 | 0.0 |
| 112 | 12.77 | 14.0 | 0.174 | 0.8181 | 0.0 |
| 113 | 14.52 | 12.7 | 0.176 | 0.7368 | 0.0 |
| 114 | 14.61 | 12.6 | 0.258 | 0.7734 | 0.1 |
| 115 | 14.95 | 12.4 | 0.248 | 0.6545 | 0.1 |
| 116 | 15.04 | 12.3 | 0.279 | 0.7785 | 0.1 |
| 117 | 15.23 | 12.2 | 0.303 | 0.8871 | 0.1 |
| 118 | 15.32 | 12.1 | 0.308 | 0.9381 | 0.1 |
| 119 | 15.42 | 12.1 | 0.318 | 0.8173 | 0.1 |
| 120 | 15.52 | 12.0 | 0.363 | 0.9712 | 0.1 |
| 121 | 15.87 | 11.7 | 1.397 | 0.8182 | 2.2 |
| 122 | 16.18 | 11.5 | 0.806 | 0.6895 | 0.8 |
| 123 | 16.45 | 11.3 | 0.597 | 0.5349 | 0.6 |
| 124 | 16.60 | 11.2 | 0.413 | 0.4707 | 0.4 |
| 125 | 17.04 | 10.9 | 0.615 | 0.5388 | 0.6 |
| 126 | 17.19 | 10.8 | 0.540 | 0.5872 | 0.5 |
| 127 | 17.93 | 10.3 | 1.015 | 0.4858 | 1.4 |
| 128 | 18.12 | 10.1 | 0.880 | 0.4985 | 1.0 |
| 129 | 18.88 | 9.6 | 0.569 | 0.6177 | 0.4 |
| 130 | 18.96 | 9.6 | 0.396 | 0.6514 | 0.2 |
| 131 | 19.23 | 9.4 | 0.733 | 0.6142 | 0.6 |
| 132 | 19.50 | 9.2 | 0.762 | 0.7900 | 0.5 |
| 133 | 19.82 | 9.0 | 0.270 | 0.8898 | 0.1 |
| 134 | 19.91 | 8.9 | 0.309 | 0.9731 | 0.1 |
| 135 | 20.60 | 8.5 | 0.258 | 1.7843 | 0.0 |
| 136 | 20.66 | 8.4 | 0.110 | 0.5355 | 0.0 |
| 137 | 20.71 | 8.4 | 0.189 | 0.6381 | 0.1 |
| 138 | 20.79 | 8.4 | 0.266 | 1.3547 | 0.1 |
| 139 | 21.32 | 8.0 | 0.142 | 0.3684 | 0.0 |
| 140 | 21.36 | 8.0 | 0.131 | 0.3995 | 0.0 |
| 141 | 21.66 | 7.8 | 0.331 | 0.6628 | 0.1 |
| 142 | 21.78 | 7.8 | 0.291 | 0.5898 | 0.1 |
| 143 | 22.12 | 7.6 | 0.848 | 0.7153 | 0.5 |
| 144 | 22.47 | 7.3 | 1.066 | 0.7394 | 0.8 |
| 145 | 23.23 | 6.9 | 0.362 | 0.4572 | 0.2 |
| 146 | 23.40 | 6.8 | 0.478 | 0.2837 | 0.4 |
| 147 | 24.31 | 6.3 | 0.616 | 0.1798 | 0.9 |
| 148 | 24.51 | 6.2 | 0.600 | 0.2007 | 0.7 |
| 149 | 25.12 | 5.9 | 0.650 | 0.2052 | 0.8 |
| 150 | 25.28 | 5.8 | 0.974 | 0.2286 | 1.5 |

The heat capacity comes to 2.35 MJ/(m³ K), and the last column to 0.0563 W/(m K). The mean mode moves at 0.37 km/s. Weighted by the particle conductivity, the median speed is 0.78 km/s, the median lifetime 0.34 ps and the median mean free path 0.26 nm.

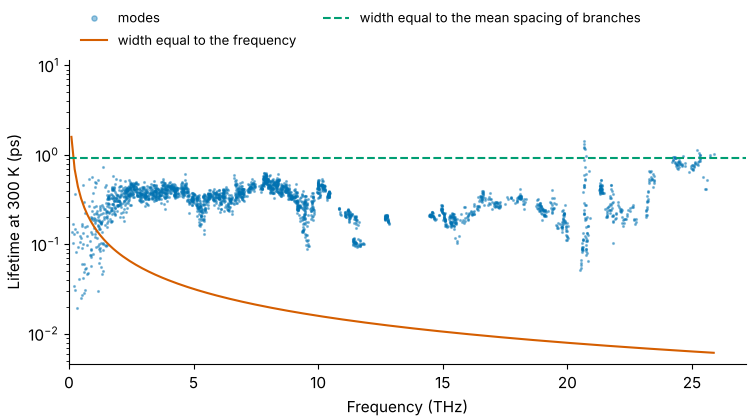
The lifetimes at 300 K of 2,500 modes of S17, picked at random from the mesh's distinct wave vectors. Modes below the dashed line overlap their neighbours, as do some above it where branches crowd. Below the solid line a mode would hardly oscillate, and 72 of those drawn lie there.

#### The conductivity

Conductivities are in W/(m K). x, y and z are the Cartesian axes in which the conventional cell's unit vectors are a = (−1.000, 0.000, −0.012), b = (0.000, 1.000, 0.000), c = (0.537, 0.000, −0.844).

| T (K) | xx | yy | zz | yz | xz | xy | Mean as particles | Mean between branches | Mean in total | Width ÷ frequency, capped at 100%, mean by heat capacity |
| --- | --- | --- | --- | --- | --- | --- | --- | --- | --- | --- |
| 50 | 0.225 | 0.330 | 0.364 | 0.000 | −0.053 | 0.000 | 0.130 | 0.176 | 0.306 | 9.6% |
| 100 | 0.353 | 0.465 | 0.491 | 0.000 | −0.048 | 0.000 | 0.093 | 0.343 | 0.436 | 9.1% |
| 150 | 0.461 | 0.586 | 0.601 | 0.000 | −0.035 | 0.000 | 0.076 | 0.473 | 0.549 | 10.0% |
| 200 | 0.555 | 0.690 | 0.698 | 0.000 | −0.019 | 0.000 | 0.067 | 0.581 | 0.648 | 11.1% |
| 300 | 0.709 | 0.859 | 0.859 | 0.000 | 0.017 | 0.000 | 0.056 | 0.753 | 0.809 | 13.6% |
| 400 | 0.830 | 0.991 | 0.985 | 0.000 | 0.053 | 0.000 | 0.048 | 0.887 | 0.936 | 16.2% |
| 500 | 0.930 | 1.100 | 1.089 | 0.000 | 0.087 | 0.000 | 0.042 | 0.998 | 1.040 | 18.8% |
| 600 | 1.015 | 1.193 | 1.177 | 0.000 | 0.119 | 0.000 | 0.036 | 1.092 | 1.128 | 21.3% |
| 750 | 1.123 | 1.311 | 1.289 | 0.000 | 0.164 | 0.000 | 0.030 | 1.211 | 1.241 | 25.0% |
| 900 | 1.214 | 1.409 | 1.382 | 0.000 | 0.204 | 0.000 | 0.026 | 1.309 | 1.335 | 28.7% |

At 300 K the principal values are 0.707, 0.859 and 0.861, and the terms between branches give 93% of the mean. From 300 to 600 K the mean goes as T to the power 0.48, where particles with a classical heat capacity would give −1. The value at 50 K hangs on few modes, and is the least sure.

With the heat capacity C, the mean conductivity gives the diffusivity κ/C, which sets how fast a change of temperature spreads, and the effusivity √(κC), which sets how much heat a surface takes up.

| T (K) | κ (W/(m K)) | C (MJ/(m³ K)) | Diffusivity (mm²/s) | Effusivity (W √s/(m² K)) |
| --- | --- | --- | --- | --- |
| 100 | 0.436 | 1.19 | 0.366 | 720 |
| 300 | 0.809 | 2.35 | 0.345 | 1380 |
| 600 | 1.13 | 2.74 | 0.412 | 1760 |

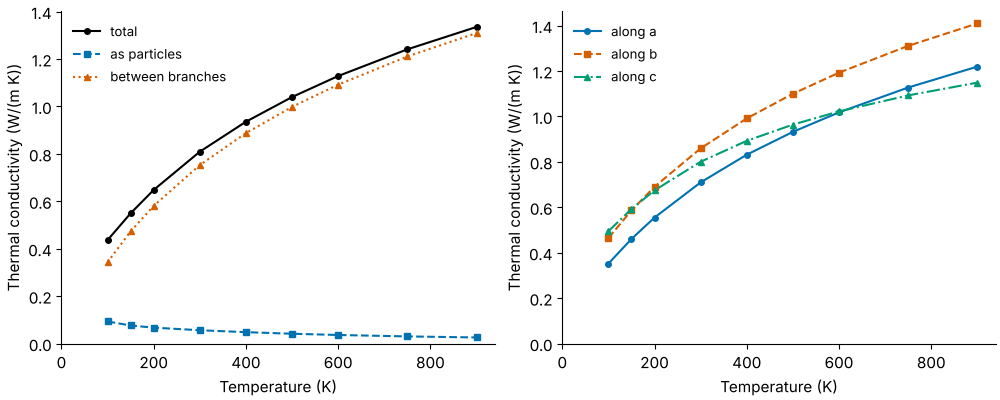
The lattice's thermal conductivity of S17, from the first run (on a mesh, with Lorentzian lines), as the mean over directions with its two parts (left), and in total along the conventional cell's axes (right).

#### Which phonons carry it

| Frequency (THz) | Particle conductivity at 300 K (mW/(m K)) |
| --- | --- |
| 0.00 to 1.29 | 11.1 |
| 1.29 to 2.59 | 6.7 |
| 2.59 to 3.88 | 6.2 |
| 3.88 to 5.18 | 3.2 |
| 5.18 to 6.47 | 2.1 |
| 6.47 to 7.76 | 3.9 |
| 7.76 to 9.06 | 3.9 |
| 9.06 to 10.35 | 1.8 |
| 10.35 to 11.64 | 1.3 |
| 11.64 to 12.94 | 0.2 |
| 12.94 to 14.23 | 0.0 |
| 14.23 to 15.53 | 0.7 |
| 15.53 to 16.82 | 4.0 |
| 16.82 to 18.11 | 2.9 |
| 18.11 to 19.41 | 1.7 |
| 19.41 to 20.70 | 0.6 |
| 20.70 to 21.99 | 0.4 |
| 21.99 to 23.29 | 1.5 |
| 23.29 to 24.58 | 1.9 |
| 24.58 to 25.88 | 2.4 |

| Mean free path up to (nm) | Share of the particle conductivity |
| --- | --- |
| 0.030 | 0.3% |
| 0.060 | 2.7% |
| 0.12 | 15.0% |
| 0.24 | 46.6% |
| 0.48 | 74.0% |
| 0.96 | 93.0% |

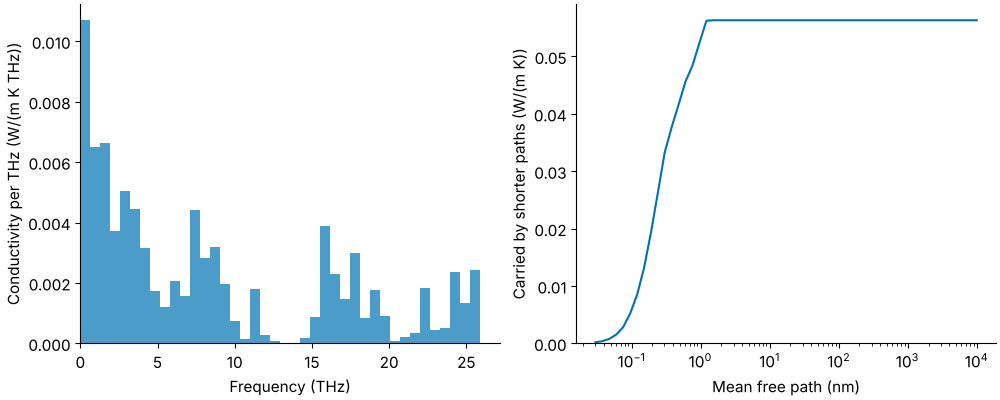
Which phonons of S17 carry the particle part of the conductivity at 300 K, by frequency (left) and accumulated over mean free path (right). Half of it comes from under 5.9 THz, and half from paths shorter than 0.26 nm.

Walls a distance L apart add a rate of about v/L to each mode. This is the mean conductivity with them, taking the terms between branches as unchanged, beside that of an isotopically pure crystal.

| T (K) | Large crystal | L = 10 nm | L = 30 nm | L = 100 nm | L = 1,000 nm | No isotopes |
| --- | --- | --- | --- | --- | --- | --- |
| 100 | 0.436 | 0.428 | 0.433 | 0.435 | 0.436 | 0.436 |
| 300 | 0.809 | 0.807 | 0.809 | 0.809 | 0.809 | 0.809 |
| 600 | 1.13 | 1.13 | 1.13 | 1.13 | 1.13 | 1.13 |

#### Convergence

At 300 K, as means over directions in W/(m K):

| Run | Wave vectors | Range of the constants (Å) | As particles | Between branches | Total |
| --- | --- | --- | --- | --- | --- |
| Main | 84 | 5.21 | 0.056 | 0.753 | 0.809 |
| Coarser mesh | 40 | 5.21 | 0.056 | 0.603 | 0.659 |
| Coarser mesh and shorter range | 40 | 4.27 | 0.056 | 0.616 | 0.672 |

The runs' differences give an error bar on the mean at 300 K. Where the finer mesh gives more, what a mesh misses is taken to go as its spacing.

| Source | Arithmetic | Change (W/(m K)) |
| --- | --- | --- |
| Mesh, carried on to an endless one | (0.809 − 0.659)/(∛(84/40) − 1) | 0.535 |
| Range of the constants | 0.672 − 0.659 | 0.013 |

The root of the sum of their squares is 0.535 W/(m K).

A finite mesh misses the longest sound waves, and relaxation times treat collisions that keep the crystal momentum as if they resisted the flow. Both tend to make the value too low, and leaving out four-phonon scattering and defects makes it too high.

### The polymorph's values

At 300 K the mean is 0.8 ± 0.5 W/(m K). That bar is the mean's alone, and covers the mesh and the range of the third-order constants, but those constants weren't tested against DFT for S17. It doesn't cover the harmonic supercell's size, four-phonon scattering, the shift of frequencies with temperature or defects, which may matter more.

At 300 K S17 conducts 0.710, 0.859 and 0.801 W/(m K) along its conventional axes a, b and c. Half of its particle part comes from mean free paths under 0.26 nm, and grains of 30 nm would bring the mean down to 0.809 W/(m K).

A screw axis or glide plane pairs bands on the zone's faces. Where the mesh has points there, their heat can be counted as coherence, so that share may be too high and the particle part too low. The total is hardly affected, but the figures for grains and free paths rest on the particle part. The formula for the coherence counts beating within one layer, chain or molecular unit as flow, even where no force joins that unit to the next. So it can overstate the conductivity across weak bonds, and with it the mean, which the bar doesn't cover. In S17 a coarser mesh changes the value at 300 K by −19%, so it isn't converged to better than that. In S17 the modes' widths at 300 K average 14% of their frequencies, counting none as over 100%, and modes wider than their frequency hold 3.1% of the heat capacity. The theory takes the widths to be small, so the value is far rougher than its bar. With the force constants interpolated between the supercell's own wave vectors, S17 has imaginary modes down to 0.49i THz, which are left out of any sum that meets them. At q = (1/2, −1/2, 1/2) in the conventional cell's reciprocal axes, interpolation gives 0.49i THz, and a supercell that holds that wave vector gives 0.39i THz. So the structure may distort when cold, and values that hang on the lowest modes are unsure. The potential has no spins, so magnetic order, its heat capacity and its coupling to the lattice are left out. In S17 56% of the rms force at 600 K isn't harmonic, so its values at that temperature and above are rough. For F in S17 41% of the rms force isn't harmonic at 300 K, so that element's motion is rough from there. No separate long-range electric term is added to the phonons, so the splitting of longitudinal from transverse optical modes is missing at Γ and rough near it. The values are for a perfect crystal, and assume that the phase survives at each temperature.

These values are the first run's, whose Lorentzian lines overstate the terms between branches. Those of the later run, with no mesh and with damped oscillators, replace them.

## Inelastic neutron scattering of polymorph S17

The phonons here are calculated in the learned interatomic potential that was used for the structure search.

A neutron that creates a phonon loses that phonon's energy, so the scattering at each momentum transfer Q maps the spectrum. For one mode of angular frequency ω and eigenvector e, the strength is |Σ b·exp(−Q·U·Q/2)·(Q·e)/√m|²·(n + 1)·ħ/(2ω). Σ runs over the primitive cell's N atoms, b is the natural element's coherent scattering length in pymatgen's table, U the atom's mean square displacement, m its mass and n the mode's occupation. The dynamical matrix is taken at Q with the atoms' positions in its phases, so e already holds the phase factor through which the atoms interfere. S(Q, E) is the sum of the strengths in an energy bin, averaged over the directions of Q, and divided by N and by the bin's width. Modes under 0.1 THz are left out.

### Polymorph S17

The phonons are the learned potential's, from a supercell of 400 atoms. In each of 40 shells of Q, 0.25 1/Å thick, 100 vectors were drawn at random. The table gives S(Q, E) in thousandths of fm² per meV and atom, averaged over ranges of Q in 1/Å. Empty rows are skipped. Below the optical modes the scattering comes from few of the vectors, and is the least sure. Warming fills the low modes, but its thermal factor also weakens every one-phonon line, so the warm spectrum can lie under the cold one at high energies.

| Energy (meV) | 20 K, Q 0 to 2 | 20 K, Q 2 to 4 | 20 K, Q 4 to 6 | 20 K, Q 6 to 8 | 20 K, Q 8 to 10 | 300 K, Q 2 to 10 |
| --- | --- | --- | --- | --- | --- | --- |
| 0.0 to 2.6 | 4.4 | 89.9 | 205.6 | 299.3 | 404.0 | 548.3 |
| 2.6 to 5.2 | 3.4 | 54.0 | 131.4 | 190.9 | 247.1 | 206.0 |
| 5.2 to 7.8 | 3.4 | 55.3 | 129.8 | 204.9 | 250.7 | 170.5 |
| 7.8 to 10.3 | 2.7 | 52.8 | 122.6 | 193.8 | 257.4 | 135.3 |
| 10.3 to 12.9 | 2.1 | 40.3 | 95.0 | 150.6 | 197.6 | 87.7 |
| 12.9 to 15.5 | 2.1 | 32.4 | 74.5 | 120.1 | 160.3 | 62.2 |
| 15.5 to 18.1 | 2.2 | 28.2 | 67.3 | 107.5 | 142.7 | 48.9 |
| 18.1 to 20.7 | 1.8 | 20.0 | 49.0 | 77.5 | 103.1 | 32.3 |
| 20.7 to 23.3 | 2.4 | 24.9 | 59.3 | 99.1 | 128.9 | 36.7 |
| 23.3 to 25.8 | 1.9 | 15.9 | 39.6 | 65.6 | 88.9 | 23.8 |
| 25.8 to 28.4 | 2.4 | 16.7 | 39.9 | 68.3 | 89.5 | 22.5 |
| 28.4 to 31.0 | 2.0 | 11.5 | 27.6 | 46.3 | 62.5 | 14.2 |
| 31.0 to 33.6 | 2.7 | 14.2 | 33.4 | 57.9 | 77.7 | 15.9 |
| 33.6 to 36.2 | 3.1 | 14.1 | 34.8 | 59.4 | 75.8 | 15.4 |
| 36.2 to 38.8 | 3.1 | 11.5 | 28.9 | 51.2 | 66.7 | 13.7 |
| 38.8 to 41.3 | 2.8 | 9.9 | 25.7 | 45.4 | 63.2 | 12.2 |
| 41.3 to 43.9 | 2.3 | 7.2 | 19.4 | 34.3 | 49.3 | 10.2 |
| 43.9 to 46.5 | 0.4 | 2.1 | 5.5 | 10.2 | 14.0 | 3.2 |
| 46.5 to 49.1 | 1.0 | 4.5 | 11.8 | 19.9 | 28.1 | 6.8 |
| 51.7 to 54.3 | 0.3 | 2.5 | 6.6 | 10.9 | 14.6 | 3.6 |
| 59.4 to 62.0 | 0.4 | 3.5 | 8.6 | 15.3 | 21.7 | 5.1 |
| 62.0 to 64.6 | 0.6 | 5.2 | 13.3 | 22.9 | 32.4 | 7.8 |
| 64.6 to 67.2 | 0.2 | 1.7 | 4.2 | 7.2 | 9.7 | 2.5 |
| 67.2 to 69.8 | 0.3 | 2.3 | 6.1 | 10.4 | 14.8 | 2.8 |
| 69.8 to 72.3 | 0.3 | 1.7 | 4.7 | 8.2 | 10.9 | 2.4 |
| 72.3 to 74.9 | 0.2 | 1.1 | 2.6 | 4.8 | 6.2 | 1.5 |
| 74.9 to 77.5 | 0.1 | 0.7 | 1.7 | 2.8 | 4.2 | 1.0 |
| 77.5 to 80.1 | 0.6 | 2.6 | 6.3 | 11.2 | 16.3 | 3.6 |
| 80.1 to 82.7 | 0.6 | 2.5 | 6.1 | 10.6 | 14.6 | 2.2 |
| 82.7 to 85.3 | 0.1 | 0.6 | 1.7 | 2.5 | 3.5 | 0.4 |
| 85.3 to 87.8 | 0.6 | 2.6 | 6.4 | 10.5 | 15.4 | 2.1 |
| 87.8 to 90.4 | 0.8 | 3.0 | 7.7 | 12.9 | 19.1 | 2.7 |
| 90.4 to 93.0 | 0.1 | 0.9 | 2.3 | 3.9 | 5.5 | 0.9 |
| 93.0 to 95.6 | 0.0 | 0.3 | 0.7 | 1.1 | 1.8 | 0.3 |
| 95.6 to 98.2 | 0.3 | 1.3 | 3.2 | 5.4 | 8.0 | 1.3 |
| 98.2 to 100.8 | 0.0 | 0.4 | 1.0 | 1.7 | 2.3 | 0.4 |
| 100.8 to 103.3 | 0.1 | 0.7 | 1.9 | 3.3 | 4.8 | 0.8 |
| 103.3 to 105.9 | 0.1 | 0.8 | 2.0 | 3.4 | 5.0 | 0.9 |
| 105.9 to 108.5 | 0.0 | 0.0 | 0.2 | 0.3 | 0.3 | 0.1 |

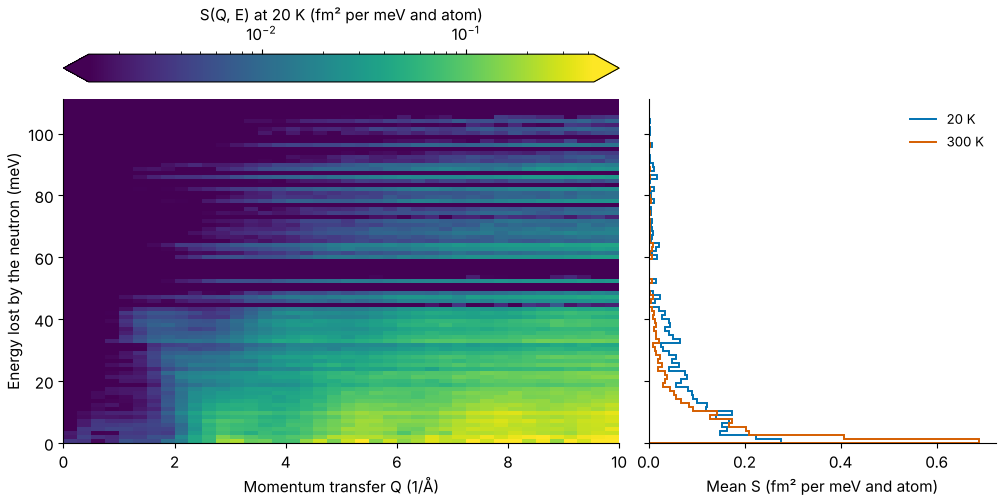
The coherent one-phonon scattering by a powder of S17 at 20 K (left, on a logarithmic scale), and its mean over Q from 2 to 10 1/Å at two temperatures (right). The speckle comes from sampling 100 vectors in each shell of Q.

These are the peaks of the mean spectrum at 20 K. A peak is a bin, 1.29 meV wide, that stands over three combined standard errors above the dip between it and any higher one. The search starts after the first bin that lies wholly above 0.1 THz, and at most the ten highest are listed. The spectrum is highest at 1.9 meV, with S = 0.2241 ±0.0058, but that bin doesn't pass this test, so the table omits it.

| Energy (meV) | THz | S (fm² per meV and atom) | Standard error of S over ten batches of directions |
| --- | --- | --- | --- |
| 7.1 | 1.72 | 0.1684 | ±0.0016 |
| 9.7 | 2.34 | 0.1731 | ±0.0016 |
| 21.3 | 5.15 | 0.0796 | ±0.0014 |
| 25.2 | 6.09 | 0.0631 | ±0.0008 |
| 27.8 | 6.72 | 0.0580 | ±0.0005 |
| 32.9 | 7.97 | 0.0662 | ±0.0005 |
| 38.1 | 9.21 | 0.0439 | ±0.0004 |
| 42.0 | 10.15 | 0.0334 | ±0.0003 |
| 47.2 | 11.40 | 0.0231 | ±0.0002 |
| 63.9 | 15.46 | 0.0208 | ±0.0003 |

### Limits

As a test, six supercells were drawn from the harmonic phonons' own distribution of displacements, with zero-point motion. This is the rms force that the harmonic constants miss in them, as a share of the whole, at the first of 100, 300 and 600 K where it passes 40%. A large share need not shift an element's mean frequency much.

| T (K) | All atoms of S17 | F | V | Sb | Ce |
| --- | --- | --- | --- | --- | --- |
| 300 | 37% | 41% | 31% | 33% | 31% |
| 600 | 56% | 63% | 43% | 44% | 42% |

The bars cover the sampling alone. Incoherent scattering, absorption, scattering by several phonons and the modes' widths are left out, as is which Q and E an instrument can reach. With the force constants interpolated between the supercell's own wave vectors, S17 has imaginary modes down to 0.49i THz, which are left out of any sum that meets them. At q = (1/2, −1/2, 1/2) in the conventional cell's reciprocal axes, interpolation gives 0.49i THz, and a supercell that holds that wave vector gives 0.39i THz. So the structure may distort when cold, and values that hang on the lowest modes are unsure. In S17 56% of the rms force at 600 K isn't harmonic, so its values at that temperature and above are rough. For F in S17 41% of the rms force isn't harmonic at 300 K, so that element's motion is rough from there. No separate long-range electric term is added to the phonons, so the splitting of longitudinal from transverse optical modes is missing at Γ and rough near it. The potential has no spins, and magnetic scattering is left out.

## Powder patterns and thermal motion of polymorph S17

DFT here is VASP in r²SCAN+rVV10.

The phonons here are calculated in the learned interatomic potential that was used for the structure search.

A powder pattern is how a laboratory would recognise the phase. The lines' places follow from the cell by Bragg's law, λ = 2d sin θ, and their strengths from the structure factor F = Σ f·exp(−2π² g·U·g)·exp(2πi g·r), summed over the atoms. Here g is the reciprocal vector of length 1/d, r an atom's place, U its tensor of mean square displacements, and f its scattering strength. For X-rays f starts at the atomic number and falls with sin θ/λ, and for neutrons it's a fixed length, which doesn't grow with the atomic number. Both come from standard tables for neutral, natural atoms. The wavelength is set to λ = 1.5406 Å (copper Kα₁) throughout.

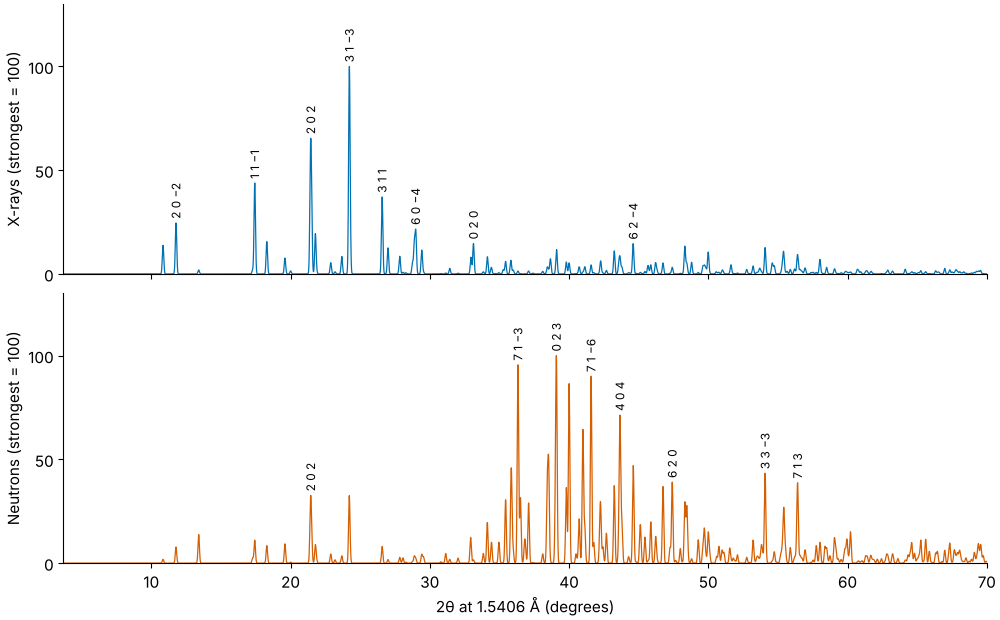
The calculated powder pattern of S17, for X-rays (top) and neutrons (bottom). Lines are given a full width of 0.12°, and some strong peaks are labelled, in the conventional cell of S17, by the reflection that adds the most at their top.

### Polymorph S17

DFT's static cell, in Cc, has a = 19.147, b = 5.372 and c = 15.740 Å, with α = 90.0°, β = 122.6° and γ = 90.0°. The thermal strain comes from the learned potential's phonons in twelve strained cells. To first order it is the elastic compliance times Σ E·γ/V, where E is a mode's energy with its zero-point part, γ its Grüneisen tensor and V the volume. At 300 K that gives 1.60%, 0.58% and 0.04% along a, b and c. The cell then has a = 19.453, b = 5.403 and c = 15.747 Å, with α = 90.0°, β = 123.0° and γ = 90.0°, which is 1.7% larger in volume. The fractional coordinates are left as DFT's.

#### Thermal motion

An atom of mass m has U = Σ E·e·e*/(m·ω²), averaged over the mesh's wave vectors and summed over the branches, where E is a mode's energy with its zero-point part and e the atom's part of its eigenvector. These come from the learned potential's harmonic phonons, on a mesh of 12×6×4. A finite mesh misses a little of the longest waves' motion. At 300 K the distinct sites have the following, in Å², with B = 8π²U for the mean.

| Element and Wyckoff letter | x | y | z | Least U | Middle | Greatest | Mean U | B |
| --- | --- | --- | --- | --- | --- | --- | --- | --- |
| F a | 0.3465 | 0.9237 | 0.4169 | 0.0117 | 0.0261 | 0.0486 | 0.0288 | 2.27 |
| F a | 0.4074 | 0.5467 | 0.2597 | 0.0112 | 0.0189 | 0.0514 | 0.0271 | 2.14 |
| F a | 0.5523 | 0.2817 | 0.7750 | 0.0193 | 0.0580 | 0.0723 | 0.0499 | 3.94 |
| F a | 0.4859 | 0.0718 | 0.5854 | 0.0215 | 0.0365 | 0.3117 | 0.1232 | 9.73 |
| F a | 0.6974 | 0.0541 | 0.9831 | 0.0190 | 0.0276 | 0.0444 | 0.0304 | 2.40 |
| F a | 0.2757 | 0.2830 | 0.1374 | 0.0188 | 0.0261 | 0.0314 | 0.0255 | 2.01 |
| F a | 0.6628 | 0.5416 | 0.5625 | 0.0201 | 0.0352 | 0.0505 | 0.0353 | 2.79 |
| F a | 0.6963 | 0.3527 | 0.7824 | 0.0215 | 0.0412 | 0.1194 | 0.0607 | 4.79 |
| F a | 0.5554 | 0.5122 | 0.6219 | 0.0315 | 0.0398 | 0.1695 | 0.0803 | 6.34 |
| F a | 0.4002 | 0.0653 | 0.2972 | 0.0119 | 0.0232 | 0.0367 | 0.0239 | 1.89 |
| F a | 0.3514 | 0.4526 | 0.3833 | 0.0107 | 0.0255 | 0.0776 | 0.0379 | 3.00 |
| F a | 0.6407 | 0.9156 | 0.7620 | 0.0259 | 0.0431 | 0.2660 | 0.1117 | 8.82 |
| F a | 0.3657 | 0.5679 | 0.5725 | 0.0125 | 0.0209 | 0.0443 | 0.0259 | 2.04 |
| F a | 0.4824 | 0.7410 | 0.4332 | 0.0232 | 0.0347 | 0.0520 | 0.0366 | 2.89 |
| F a | 0.5650 | 0.2023 | 0.4146 | 0.0222 | 0.0506 | 0.0619 | 0.0449 | 3.55 |
| F a | 0.6324 | 0.1057 | 0.6048 | 0.0145 | 0.0283 | 0.0658 | 0.0362 | 2.86 |
| F a | 0.4911 | 0.2202 | 0.2236 | 0.0187 | 0.0351 | 0.0431 | 0.0323 | 2.55 |
| F a | 0.2803 | 0.7618 | 0.2317 | 0.0283 | 0.0367 | 0.0490 | 0.0380 | 3.00 |
| F a | 0.3570 | 0.0537 | 0.6128 | 0.0134 | 0.0307 | 0.0365 | 0.0268 | 2.12 |
| F a | 0.7071 | 0.4069 | 0.4457 | 0.0145 | 0.0321 | 0.0473 | 0.0313 | 2.47 |
| V a | 0.3906 | 0.2449 | 0.1885 | 0.0110 | 0.0121 | 0.0221 | 0.0151 | 1.19 |
| V a | 0.3781 | 0.7439 | 0.3410 | 0.0091 | 0.0124 | 0.0299 | 0.0171 | 1.35 |
| V a | 0.6634 | 0.2565 | 0.5136 | 0.0141 | 0.0207 | 0.0265 | 0.0204 | 1.61 |
| Sb a | 0.5878 | 0.2062 | 0.6880 | 0.0166 | 0.0262 | 0.0430 | 0.0286 | 2.26 |
| Ce a | 0.2922 | 0.2498 | 0.4602 | 0.0086 | 0.0112 | 0.0511 | 0.0236 | 1.87 |

| T (K) | Mean U of F | Mean U of V | Mean U of Sb | Mean U of Ce |
| --- | --- | --- | --- | --- |
| 0 | 0.0054 | 0.0019 | 0.0019 | 0.0015 |
| 100 | 0.0165 | 0.0063 | 0.0098 | 0.0081 |
| 200 | 0.0307 | 0.0119 | 0.0191 | 0.0158 |
| 300 | 0.0453 | 0.0175 | 0.0286 | 0.0236 |
| 400 | 0.0601 | 0.0232 | 0.0381 | 0.0315 |
| 600 | 0.0897 | 0.0347 | 0.0570 | 0.0472 |
| 900 | 0.1342 | 0.0520 | 0.0855 | 0.0707 |

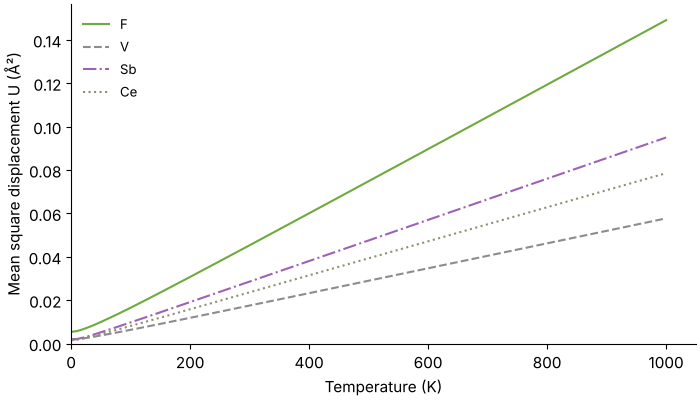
The harmonic mean square displacement along one direction in S17, averaged over directions and over each element's atoms. What remains at 0 K is zero-point motion.

#### The strongest X-ray line, worked through

For 3 1 −3, d = 3.6722 Å, so 2θ = 24.22° and sin θ/λ = 0.1362 per Å. Each element's sum is over its atoms in the calculated cell of 50, and holds their phases and thermal factors.

| Element | f (electrons) | Sum, real part | Imaginary part |
| --- | --- | --- | --- |
| F | 7.78 | 2.106 | −2.595 |
| V | 19.14 | 1.874 | −4.895 |
| Sb | 44.94 | 1.754 | −0.577 |
| Ce | 50.51 | −0.051 | −1.967 |

Adding f times each sum gives |F| = 271.5 electrons. The line's strength is |F|² times the number of equivalent reflections, 4, times the Lorentz and polarisation factor (1 + cos²2θ)/(sin²θ·cos θ) = 42.6. Neutrons have the same form without the factor 1 + cos²2θ.

#### Lines

From 2θ = 3.1° to 70°, 242 distinct reflections reach 1% of the strongest for X-rays or for neutrons. These are the 150 strongest. Reflections that overlap are listed apart.

| h k l | d (Å) | 2θ (°) | Equivalents | X-ray F (electrons) | X-ray strength (strongest = 100) | Neutron F (fm) | Neutron strength (strongest = 100) |
| --- | --- | --- | --- | --- | --- | --- | --- |
| 2 0 0 | 8.1533 | 10.84 | 2 | 66.8 | 15.7 | 5.1 | 1.9 |
| 2 0 −2 | 7.5094 | 11.78 | 2 | 96.9 | 28.0 | 11.4 | 8.1 |
| 0 0 2 | 6.6001 | 13.40 | 2 | 31.0 | 2.2 | 17.2 | 14.4 |
| 1 1 −1 | 5.0839 | 17.43 | 4 | 136.4 | 49.9 | 14.2 | 11.6 |
| 4 0 −2 | 4.8452 | 18.30 | 2 | 120.9 | 17.7 | 18.4 | 8.9 |
| 1 1 1 | 4.5257 | 19.60 | 4 | 64.4 | 8.7 | 14.6 | 9.7 |
| 2 0 2 | 4.1428 | 21.43 | 2 | 252.9 | 56.0 | 37.2 | 26.6 |
| 3 1 −1 | 4.1294 | 21.50 | 4 | 145.5 | 36.8 | 20.1 | 15.5 |
| 4 0 0 | 4.0766 | 21.78 | 2 | 161.0 | 21.9 | 22.1 | 9.2 |
| 2 0 −4 | 3.8826 | 22.89 | 2 | 90.4 | 6.2 | 16.5 | 4.6 |
| 4 0 −4 | 3.7547 | 23.68 | 2 | 112.9 | 9.1 | 14.5 | 3.3 |
| 3 1 −3 | 3.6722 | 24.22 | 4 | 271.5 | 100.0 | 32.9 | 32.9 |
| 1 1 −3 | 3.6645 | 24.27 | 4 | 127.4 | 21.9 | 7.9 | 1.9 |
| 3 1 1 | 3.3512 | 26.58 | 4 | 194.9 | 42.3 | 18.2 | 8.4 |
| 0 0 4 | 3.3001 | 27.00 | 2 | 163.1 | 14.3 | 12.1 | 1.8 |
| 6 0 −2 | 3.2018 | 27.84 | 2 | 138.5 | 9.7 | 15.9 | 2.9 |
| 5 1 −3 | 3.1019 | 28.76 | 4 | 78.9 | 5.9 | 5.9 | 0.8 |
| 1 1 3 | 3.0880 | 28.89 | 4 | 131.4 | 16.1 | 12.6 | 3.4 |
| 6 0 −4 | 3.0770 | 29.00 | 2 | 219.0 | 22.2 | 14.2 | 2.2 |
| 5 1 −1 | 3.0333 | 29.42 | 4 | 120.6 | 13.1 | 14.4 | 4.3 |
| 3 1 2 | 2.8694 | 31.14 | 4 | 25.3 | 0.5 | 16.0 | 4.8 |
| 6 0 0 | 2.7178 | 32.93 | 2 | 25.5 | 0.2 | 36.9 | 11.6 |
| 3 1 −5 | 2.7158 | 32.95 | 4 | 112.5 | 8.9 | 9.6 | 1.6 |
| 0 2 0 | 2.7014 | 33.13 | 2 | 219.1 | 16.7 | 14.1 | 1.7 |
| 0 2 1 | 2.6466 | 33.84 | 4 | 41.9 | 1.2 | 17.4 | 4.9 |
| 5 1 −5 | 2.6253 | 34.12 | 4 | 29.3 | 0.6 | 27.1 | 11.7 |
| 4 0 −6 | 2.6245 | 34.14 | 2 | 165.3 | 8.9 | 33.5 | 8.9 |
| 2 2 −1 | 2.6022 | 34.44 | 4 | 54.1 | 1.9 | 22.8 | 8.1 |
| 2 2 0 | 2.5643 | 34.96 | 4 | 34.0 | 0.7 | 26.4 | 10.6 |
| 1 1 −5 | 2.5305 | 35.44 | 4 | 107.0 | 6.9 | 46.4 | 32.0 |
| 5 1 1 | 2.5051 | 35.82 | 4 | 107.3 | 6.8 | 22.2 | 7.2 |
| 6 0 −6 | 2.5031 | 35.85 | 2 | 52.5 | 0.8 | 67.3 | 33.0 |
| 0 2 2 | 2.5001 | 35.89 | 4 | 17.3 | 0.2 | 29.7 | 12.8 |
| 2 0 −6 | 2.4934 | 35.99 | 2 | 84.8 | 2.1 | 27.6 | 5.5 |
| 7 1 −3 | 2.4709 | 36.33 | 4 | 53.1 | 1.6 | 84.0 | 100.0 |
| 3 1 3 | 2.4592 | 36.51 | 4 | 16.1 | 0.1 | 48.3 | 32.8 |
| 2 2 1 | 2.4402 | 36.80 | 4 | 8.6 | 0.0 | 25.2 | 8.8 |
| 7 1 −4 | 2.4361 | 36.87 | 4 | 9.8 | 0.1 | 20.5 | 5.8 |
| 8 0 −4 | 2.4226 | 37.08 | 2 | 41.7 | 0.5 | 24.0 | 3.9 |
| 7 1 −2 | 2.4214 | 37.10 | 4 | 46.2 | 1.2 | 44.2 | 26.7 |
| 4 2 −2 | 2.3595 | 38.11 | 4 | 53.1 | 1.4 | 19.0 | 4.7 |
| 8 0 −2 | 2.3403 | 38.43 | 2 | 100.2 | 2.5 | 72.1 | 33.3 |
| 3 1 −6 | 2.3344 | 38.54 | 4 | 58.2 | 1.7 | 60.7 | 47.0 |
| 7 1 −5 | 2.3269 | 38.66 | 4 | 129.4 | 8.3 | 5.7 | 0.4 |
| 4 2 −3 | 2.3060 | 39.03 | 4 | 23.8 | 0.3 | 47.4 | 28.0 |
| 0 2 3 | 2.3022 | 39.10 | 4 | 100.8 | 4.9 | 83.0 | 85.6 |
| 7 1 −1 | 2.3014 | 39.11 | 4 | 132.4 | 8.5 | 23.2 | 6.7 |
| 2 2 2 | 2.2629 | 39.80 | 4 | 118.6 | 6.5 | 56.3 | 38.1 |
| 4 2 0 | 2.2519 | 40.01 | 4 | 115.0 | 6.1 | 87.2 | 90.6 |
| 5 1 2 | 2.2255 | 40.50 | 4 | 21.3 | 0.2 | 20.0 | 4.7 |
| 8 0 −6 | 2.2135 | 40.73 | 2 | 131.2 | 3.8 | 61.1 | 21.5 |
| 0 0 6 | 2.2000 | 40.99 | 2 | 48.9 | 0.5 | 102.5 | 60.0 |
| 1 1 5 | 2.1989 | 41.01 | 4 | 36.9 | 0.6 | 26.0 | 7.7 |
| 4 2 −4 | 2.1928 | 41.13 | 4 | 95.3 | 3.9 | 39.5 | 17.7 |
| 7 1 −6 | 2.1701 | 41.58 | 4 | 108.6 | 5.0 | 92.1 | 94.4 |
| 1 1 −6 | 2.1606 | 41.77 | 4 | 40.9 | 0.7 | 30.6 | 10.3 |
| 7 1 0 | 2.1392 | 42.21 | 4 | 42.8 | 0.7 | 35.8 | 13.9 |
| 6 0 2 | 2.1362 | 42.27 | 2 | 182.7 | 6.8 | 64.9 | 22.7 |
| 3 1 4 | 2.1285 | 42.43 | 4 | 38.9 | 0.6 | 27.4 | 8.0 |
| 4 2 1 | 2.1166 | 42.68 | 4 | 69.4 | 1.9 | 37.7 | 15.1 |
| 0 2 4 | 2.0904 | 43.25 | 4 | 181.1 | 12.7 | 61.4 | 39.1 |
| 5 1 −7 | 2.0754 | 43.57 | 4 | 114.0 | 4.9 | 32.1 | 10.5 |
| 6 2 −3 | 2.0723 | 43.64 | 4 | 76.8 | 2.2 | 51.2 | 26.8 |
| 4 0 4 | 2.0714 | 43.66 | 2 | 180.7 | 6.2 | 93.7 | 44.8 |
| 2 2 3 | 2.0667 | 43.77 | 4 | 65.8 | 1.6 | 35.5 | 12.8 |
| 6 2 −2 | 2.0647 | 43.81 | 4 | 80.5 | 2.4 | 32.2 | 10.5 |
| 6 2 −4 | 2.0301 | 44.60 | 4 | 190.2 | 13.0 | 52.2 | 26.8 |
| 3 1 −7 | 2.0289 | 44.62 | 4 | 105.2 | 4.0 | 49.6 | 24.2 |
| 6 2 −1 | 2.0090 | 45.09 | 4 | 35.6 | 0.4 | 34.1 | 11.2 |
| 9 1 −4 | 2.0068 | 45.14 | 4 | 38.7 | 0.5 | 33.9 | 11.1 |
| 7 1 −7 | 1.9941 | 45.45 | 4 | 62.8 | 1.4 | 37.1 | 13.1 |
| 9 1 −3 | 1.9852 | 45.66 | 4 | 109.4 | 4.1 | 8.1 | 0.6 |
| 5 1 3 | 1.9767 | 45.87 | 4 | 121.6 | 5.0 | 47.1 | 20.8 |
| 6 0 −8 | 1.9631 | 46.21 | 2 | 156.6 | 4.1 | 36.0 | 6.0 |
| 7 1 1 | 1.9622 | 46.23 | 4 | 79.6 | 2.1 | 28.8 | 7.6 |
| 10 0 −4 | 1.9417 | 46.75 | 2 | 189.6 | 5.8 | 82.8 | 31.1 |
| 4 0 −8 | 1.9413 | 46.76 | 2 | 35.9 | 0.2 | 41.2 | 7.7 |
| 9 1 −2 | 1.9222 | 47.25 | 4 | 34.6 | 0.4 | 29.2 | 7.6 |
| 6 2 0 | 1.9160 | 47.41 | 4 | 105.9 | 3.5 | 67.2 | 39.9 |
| 10 0 −6 | 1.8942 | 47.99 | 2 | 47.4 | 0.3 | 41.1 | 7.3 |
| 4 2 −6 | 1.8824 | 48.31 | 4 | 207.6 | 13.0 | 53.9 | 24.9 |
| 2 0 6 | 1.8816 | 48.33 | 2 | 124.8 | 2.3 | 36.4 | 5.7 |
| 8 0 −8 | 1.8773 | 48.45 | 2 | 96.5 | 1.4 | 64.3 | 17.6 |
| 1 1 −7 | 1.8772 | 48.45 | 4 | 117.9 | 4.2 | 29.3 | 7.3 |
| 2 2 4 | 1.8751 | 48.51 | 4 | 42.2 | 0.5 | 27.8 | 6.6 |
| 3 1 5 | 1.8648 | 48.80 | 4 | 148.2 | 6.5 | 16.3 | 2.2 |
| 5 1 −8 | 1.8477 | 49.28 | 4 | 53.1 | 0.8 | 37.7 | 11.8 |
| 6 2 −6 | 1.8361 | 49.61 | 4 | 119.1 | 4.0 | 28.6 | 6.7 |
| 10 0 −2 | 1.8328 | 49.71 | 2 | 63.2 | 0.6 | 41.0 | 6.9 |
| 2 2 −6 | 1.8322 | 49.72 | 4 | 113.7 | 3.6 | 34.8 | 9.9 |
| 9 1 −1 | 1.8287 | 49.82 | 4 | 104.0 | 3.0 | 21.5 | 3.8 |
| 9 1 −7 | 1.8230 | 49.99 | 4 | 203.6 | 11.5 | 40.3 | 13.1 |
| 7 1 −8 | 1.8194 | 50.10 | 4 | 35.0 | 0.3 | 23.3 | 4.4 |
| 4 2 3 | 1.7971 | 50.76 | 4 | 57.2 | 0.9 | 32.6 | 8.4 |
| 1 3 0 | 1.7901 | 50.98 | 4 | 53.8 | 0.8 | 22.8 | 4.1 |
| 3 1 −8 | 1.7851 | 51.13 | 4 | 28.9 | 0.2 | 25.3 | 5.0 |
| 8 2 −5 | 1.7718 | 51.54 | 4 | 38.0 | 0.4 | 31.0 | 7.4 |
| 8 2 −2 | 1.7688 | 51.63 | 4 | 138.3 | 4.9 | 13.2 | 1.3 |
| 1 3 −2 | 1.7544 | 52.09 | 4 | 44.7 | 0.5 | 23.7 | 4.2 |
| 10 0 −8 | 1.7199 | 53.21 | 2 | 188.0 | 4.3 | 55.0 | 11.0 |
| 1 3 2 | 1.7021 | 53.82 | 4 | 60.0 | 0.8 | 31.8 | 7.3 |
| 2 2 5 | 1.6995 | 53.90 | 4 | 21.3 | 0.1 | 24.7 | 4.4 |
| 3 3 −3 | 1.6946 | 54.07 | 4 | 216.7 | 10.9 | 71.7 | 36.6 |
| 1 3 −3 | 1.6939 | 54.10 | 4 | 124.4 | 3.6 | 31.7 | 7.1 |
| 6 0 4 | 1.6932 | 54.12 | 2 | 60.2 | 0.4 | 31.3 | 3.5 |
| 1 1 7 | 1.6791 | 54.61 | 4 | 126.0 | 3.6 | 10.2 | 0.7 |
| 6 2 2 | 1.6756 | 54.74 | 4 | 138.1 | 4.3 | 28.7 | 5.7 |
| 3 3 1 | 1.6595 | 55.31 | 4 | 130.6 | 3.8 | 27.0 | 5.0 |
| 7 1 −9 | 1.6570 | 55.40 | 4 | 225.4 | 11.2 | 53.6 | 19.7 |
| 1 1 −8 | 1.6557 | 55.45 | 4 | 36.8 | 0.3 | 38.7 | 10.2 |
| 3 1 6 | 1.6532 | 55.54 | 4 | 38.4 | 0.3 | 29.5 | 5.9 |
| 4 2 4 | 1.6438 | 55.89 | 4 | 107.4 | 2.5 | 34.1 | 7.8 |
| 10 0 0 | 1.6307 | 56.38 | 2 | 190.3 | 3.8 | 58.6 | 11.4 |
| 7 1 3 | 1.6296 | 56.42 | 4 | 188.2 | 7.5 | 68.6 | 31.3 |
| 5 3 −1 | 1.6164 | 56.92 | 4 | 97.9 | 2.0 | 24.5 | 3.9 |
| 5 3 −4 | 1.5955 | 57.74 | 4 | 59.0 | 0.7 | 29.0 | 5.4 |
| 9 1 −9 | 1.5944 | 57.78 | 4 | 30.4 | 0.2 | 25.7 | 4.2 |
| 3 1 −9 | 1.5888 | 58.00 | 4 | 153.3 | 4.7 | 24.0 | 3.7 |
| 6 2 −8 | 1.5881 | 58.03 | 4 | 133.4 | 3.5 | 33.1 | 7.0 |
| 11 1 −2 | 1.5796 | 58.37 | 4 | 18.3 | 0.1 | 35.7 | 8.1 |
| 5 3 0 | 1.5766 | 58.50 | 4 | 54.4 | 0.6 | 25.0 | 3.9 |
| 6 0 −10 | 1.5708 | 58.73 | 2 | 7.6 | 0.0 | 34.4 | 3.7 |
| 8 0 −10 | 1.5631 | 59.05 | 2 | 128.4 | 1.6 | 54.0 | 9.1 |
| 3 3 −5 | 1.5624 | 59.08 | 4 | 84.0 | 1.3 | 24.0 | 3.6 |
| 11 1 −8 | 1.5603 | 59.17 | 4 | 41.6 | 0.3 | 31.8 | 6.3 |
| 0 2 7 | 1.5463 | 59.76 | 4 | 35.3 | 0.2 | 24.8 | 3.7 |
| 5 3 −5 | 1.5446 | 59.83 | 4 | 23.5 | 0.1 | 25.7 | 4.0 |
| 8 2 −8 | 1.5416 | 59.96 | 4 | 68.2 | 0.9 | 43.8 | 11.6 |
| 8 2 1 | 1.5358 | 60.21 | 4 | 46.5 | 0.4 | 41.5 | 10.4 |
| 1 3 4 | 1.5354 | 60.22 | 4 | 61.8 | 0.7 | 30.2 | 5.5 |
| 8 2 −9 | 1.4467 | 64.34 | 4 | 34.7 | 0.2 | 27.3 | 4.1 |
| 4 2 −9 | 1.4439 | 64.48 | 4 | 42.1 | 0.3 | 28.7 | 4.5 |
| 13 1 −6 | 1.4415 | 64.60 | 4 | 21.7 | 0.1 | 39.1 | 8.3 |
| 13 1 −5 | 1.4374 | 64.81 | 4 | 69.9 | 0.8 | 30.4 | 5.0 |
| 13 1 −7 | 1.4286 | 65.26 | 4 | 99.5 | 1.5 | 26.0 | 3.6 |
| 3 1 −10 | 1.4286 | 65.26 | 4 | 40.1 | 0.2 | 38.1 | 7.8 |
| 8 0 4 | 1.4219 | 65.61 | 2 | 117.6 | 1.0 | 60.9 | 9.8 |
| 13 1 −4 | 1.4168 | 65.87 | 4 | 38.8 | 0.2 | 33.6 | 6.0 |
| 2 2 7 | 1.4083 | 66.32 | 4 | 46.5 | 0.3 | 27.0 | 3.8 |
| 11 1 −10 | 1.4059 | 66.44 | 4 | 34.7 | 0.2 | 27.6 | 4.0 |
| 10 2 0 | 1.3960 | 66.98 | 4 | 144.9 | 3.0 | 35.6 | 6.5 |
| 3 3 −7 | 1.3908 | 67.26 | 4 | 51.7 | 0.4 | 25.6 | 3.4 |
| 12 2 −5 | 1.3893 | 67.34 | 4 | 47.1 | 0.3 | 28.7 | 4.2 |
| 14 0 −6 | 1.3893 | 67.35 | 2 | 160.1 | 1.8 | 43.7 | 4.9 |
| 9 3 −4 | 1.3836 | 67.66 | 4 | 56.2 | 0.4 | 33.3 | 5.6 |
| 12 2 −4 | 1.3772 | 68.02 | 4 | 21.1 | 0.1 | 27.2 | 3.7 |
| 9 3 −6 | 1.3534 | 69.38 | 4 | 50.0 | 0.3 | 28.5 | 4.0 |
| 8 2 −10 | 1.3530 | 69.41 | 4 | 90.7 | 1.1 | 32.9 | 5.3 |
| 0 4 0 | 1.3507 | 69.54 | 2 | 164.6 | 1.8 | 37.5 | 3.5 |
| 1 1 9 | 1.3503 | 69.57 | 4 | 20.8 | 0.1 | 27.9 | 3.8 |

### Limits

As a test, six supercells were drawn from the harmonic phonons' own distribution of displacements, with zero-point motion. This is the rms force that the harmonic constants miss in them, as a share of the whole, at the first of 100, 300 and 600 K where it passes 40%. A large share need not shift an element's mean frequency much.

| T (K) | All atoms of S17 | F | V | Sb | Ce |
| --- | --- | --- | --- | --- | --- |
| 300 | 37% | 41% | 31% | 33% | 31% |
| 600 | 56% | 63% | 43% | 44% | 42% |

Texture, absorption, anomalous scattering and diffuse scattering are left out. The neutron pattern is the nuclei's alone, with no magnetic lines. With the force constants interpolated between the supercell's own wave vectors, S17 has imaginary modes down to 0.49i THz, which are left out of any sum that meets them. At q = (1/2, −1/2, 1/2) in the conventional cell's reciprocal axes, interpolation gives 0.49i THz, and a supercell that holds that wave vector gives 0.39i THz. So the structure may distort when cold, and values that hang on the lowest modes are unsure. In S17 56% of the rms force at 600 K isn't harmonic, so its values at that temperature and above are rough. For F in S17 41% of the rms force isn't harmonic at 300 K, so that element's motion is rough from there. No separate long-range electric term is added to the phonons, so the splitting of longitudinal from transverse optical modes is missing at Γ and rough near it.

DFT did not finish relaxing S17, so its peaks' angles, and their shifts in the learned potential's cell, are for a cell that isn't at DFT's minimum.

## Local structure and the atoms' vibrations of polymorph S17

The phonons here are calculated in the learned interatomic potential that was used for the structure search.

Total scattering and X-ray absorption fine structure see distances between atoms, blurred by vibration. Neighbours tend to move together, so the blur is less than their separate motions would give. For two atoms joined by the unit vector d, the mean square relative displacement is σ² = d·U₁·d + d·U₂·d − 2⟨(d·u₁)(d·u₂)⟩, where U is an atom's own mean square displacement and the last term is summed over all the phonons with their phases.

### Polymorph S17

The phonons are the learned potential's, from a supercell of 400 atoms and a mesh of 12×6×4 wave vectors. Distances are those of its static structure, with no thermal expansion.

#### Near contacts

Each row is a set of contacts that symmetry makes equal, in the first shell of its two elements. Two elements are listed if their shortest distance is within 1.25 times the larger of their nearest-neighbour distances. A shell ends at the widest gap in their distances that begins within 1.35 times the shortest. σ² is in Å². The last column is the share of the two atoms' separate motion at 300 K that their moving together removes.

| Pair | Length (Å) | In the primitive cell | σ² at 20 K | σ² at 100 K | σ² at 200 K | σ² at 300 K | σ² at 450 K | σ² at 600 K | Correlation |
| --- | --- | --- | --- | --- | --- | --- | --- | --- | --- |
| V–F | 1.677 | 2 | 0.0015 | 0.0015 | 0.0015 | 0.0016 | 0.0018 | 0.0020 | 96% |
| V–F | 1.698 | 2 | 0.0016 | 0.0017 | 0.0017 | 0.0018 | 0.0021 | 0.0024 | 96% |
| V–F | 1.708 | 2 | 0.0017 | 0.0017 | 0.0017 | 0.0019 | 0.0022 | 0.0026 | 96% |
| V–F | 1.715 | 2 | 0.0016 | 0.0016 | 0.0016 | 0.0017 | 0.0019 | 0.0023 | 97% |
| V–F | 1.727 | 2 | 0.0016 | 0.0016 | 0.0017 | 0.0018 | 0.0020 | 0.0024 | 97% |
| V–F | 1.856 | 2 | 0.0022 | 0.0023 | 0.0024 | 0.0027 | 0.0034 | 0.0041 | 88% |
| V–F | 1.857 | 2 | 0.0022 | 0.0023 | 0.0024 | 0.0027 | 0.0034 | 0.0041 | 91% |
| V–F | 1.864 | 2 | 0.0023 | 0.0023 | 0.0025 | 0.0028 | 0.0036 | 0.0044 | 90% |
| V–F | 1.869 | 2 | 0.0023 | 0.0023 | 0.0025 | 0.0028 | 0.0035 | 0.0044 | 88% |
| V–F | 1.876 | 2 | 0.0024 | 0.0025 | 0.0027 | 0.0031 | 0.0040 | 0.0050 | 88% |
| V–F | 1.880 | 2 | 0.0023 | 0.0024 | 0.0027 | 0.0031 | 0.0040 | 0.0050 | 88% |
| V–F | 1.883 | 2 | 0.0024 | 0.0024 | 0.0027 | 0.0031 | 0.0040 | 0.0050 | 88% |
| V–F | 1.888 | 2 | 0.0026 | 0.0027 | 0.0030 | 0.0036 | 0.0047 | 0.0059 | 91% |
| V–F | 1.917 | 2 | 0.0027 | 0.0027 | 0.0031 | 0.0037 | 0.0049 | 0.0062 | 92% |
| V–F | 1.973 | 2 | 0.0028 | 0.0030 | 0.0037 | 0.0046 | 0.0062 | 0.0079 | 80% |
| V–F | 1.988 | 2 | 0.0030 | 0.0032 | 0.0040 | 0.0050 | 0.0068 | 0.0087 | 80% |
| V–F | 1.991 | 2 | 0.0028 | 0.0029 | 0.0034 | 0.0042 | 0.0056 | 0.0071 | 88% |
| V–F | 2.010 | 2 | 0.0032 | 0.0035 | 0.0044 | 0.0056 | 0.0077 | 0.0099 | 89% |
| Sb–F | 1.846 | 2 | 0.0015 | 0.0015 | 0.0015 | 0.0016 | 0.0019 | 0.0022 | 98% |
| Sb–F | 1.856 | 2 | 0.0015 | 0.0015 | 0.0015 | 0.0016 | 0.0019 | 0.0022 | 96% |
| Sb–F | 1.856 | 2 | 0.0015 | 0.0016 | 0.0017 | 0.0019 | 0.0023 | 0.0027 | 97% |
| Sb–F | 1.860 | 2 | 0.0016 | 0.0017 | 0.0018 | 0.0021 | 0.0025 | 0.0031 | 98% |
| Sb–F | 1.932 | 2 | 0.0019 | 0.0019 | 0.0020 | 0.0023 | 0.0028 | 0.0035 | 96% |
| Sb–F | 1.967 | 2 | 0.0020 | 0.0021 | 0.0023 | 0.0026 | 0.0033 | 0.0042 | 93% |
| Ce–F | 2.317 | 2 | 0.0031 | 0.0034 | 0.0044 | 0.0058 | 0.0081 | 0.0104 | 89% |
| Ce–F | 2.329 | 2 | 0.0029 | 0.0035 | 0.0047 | 0.0063 | 0.0089 | 0.0115 | 88% |
| Ce–F | 2.335 | 2 | 0.0027 | 0.0033 | 0.0045 | 0.0059 | 0.0083 | 0.0107 | 81% |
| Ce–F | 2.335 | 2 | 0.0028 | 0.0032 | 0.0042 | 0.0054 | 0.0075 | 0.0097 | 79% |
| Ce–F | 2.351 | 2 | 0.0029 | 0.0034 | 0.0046 | 0.0061 | 0.0085 | 0.0110 | 84% |
| Ce–F | 2.381 | 2 | 0.0031 | 0.0036 | 0.0050 | 0.0066 | 0.0093 | 0.0122 | 82% |
| Ce–F | 2.444 | 2 | 0.0035 | 0.0045 | 0.0066 | 0.0090 | 0.0129 | 0.0169 | 88% |

Where a shell is narrow, a measurement sees its thermal σ² and the static variance of its lengths added together. By kind, and split at any gap of over 0.2 Å, these are:

| Pair | Contacts in the primitive cell | Mean length (Å) | Static variance (Å²) | Thermal σ² at 20 K (Å²) | At 300 K | Range of lengths (Å) | Range of σ² at 300 K |
| --- | --- | --- | --- | --- | --- | --- | --- |
| V–F | 36 | 1.854 | 0.0108 | 0.0023 | 0.0031 | 1.677 to 2.010 | 0.0016 to 0.0056 |
| Sb–F | 12 | 1.886 | 0.0021 | 0.0017 | 0.0020 | 1.846 to 1.967 | 0.0016 to 0.0026 |
| Ce–F | 14 | 2.356 | 0.0016 | 0.0030 | 0.0064 | 2.317 to 2.444 | 0.0054 to 0.0090 |

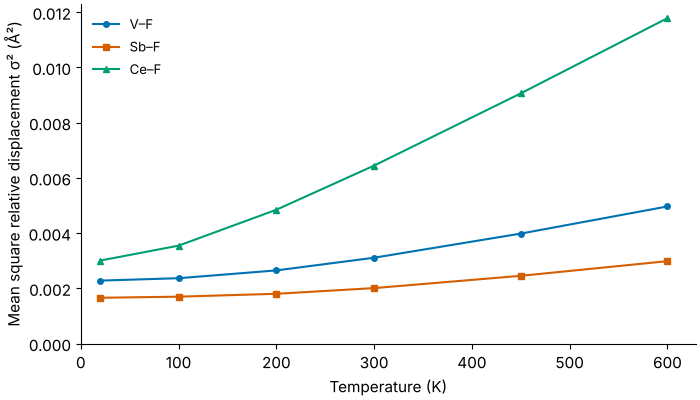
The mean σ² of each kind of near contact in S17. A stiff bond has a small value that rises slowly.

#### Pair distribution

Every pair within 13.5 Å adds a Gaussian of variance σ² at its distance. With ρᵢⱼ(r) the pairs of two elements per Å and per atom, each counted from both of its atoms, ρ the atoms per Å³ and w an element's weight, G(r) = Σ wᵢ·wⱼ·ρᵢⱼ(r)/(⟨w⟩²·r) − 4πr·ρ. Here ρ = 1/14.114. For X-rays w is taken as the atomic number, and for neutrons it is the natural element's scattering length in pymatgen's table. That length is negative for V, whose pairs with the other elements give negative peaks. At 300 K, in 1/Å²:

| r (Å) | X-rays | neutrons |
| --- | --- | --- |
| 1.20 | −1.07 | −1.07 |
| 1.30 | −1.16 | −1.16 |
| 1.40 | −1.25 | −1.25 |
| 1.50 | −1.33 | −1.33 |
| 1.60 | −1.28 | −1.43 |
| 1.70 | 0.60 | −1.70 |
| 1.80 | 1.50 | −0.74 |
| 1.90 | 4.03 | −0.22 |
| 2.00 | 0.26 | −1.37 |
| 2.10 | −1.54 | −1.82 |
| 2.20 | −1.31 | −1.59 |
| 2.30 | 0.55 | −0.50 |
| 2.40 | 0.67 | 0.75 |
| 2.50 | −0.15 | 2.87 |
| 2.60 | −0.12 | 4.72 |
| 2.70 | −0.47 | 4.00 |
| 2.80 | −1.15 | 1.91 |
| 2.90 | −1.60 | 0.55 |
| 3.00 | −1.78 | 0.00 |
| 3.10 | −1.88 | −0.34 |
| 3.20 | −1.93 | −0.65 |
| 3.30 | −1.93 | −0.88 |
| 3.40 | −1.80 | −0.92 |
| 3.50 | −1.56 | −1.06 |
| 3.60 | −0.79 | −1.04 |
| 3.70 | 0.55 | −0.79 |
| 3.80 | 0.69 | −0.51 |
| 3.90 | 0.87 | −0.84 |
| 4.00 | 2.72 | −0.91 |
| 4.10 | 3.65 | −0.66 |
| 4.20 | 1.49 | −0.49 |
| 4.30 | 0.04 | −0.39 |
| 4.40 | −0.15 | −0.23 |
| 4.50 | −0.05 | 0.00 |
| 4.60 | 0.08 | 0.20 |
| 4.70 | 0.22 | 0.42 |
| 4.80 | 0.26 | 0.66 |
| 4.90 | 0.12 | 0.84 |
| 5.00 | −0.07 | 0.94 |
| 5.10 | −0.06 | 0.94 |
| 5.20 | 0.39 | 0.93 |
| 5.30 | 1.18 | 1.00 |
| 5.40 | 1.68 | 1.04 |
| 5.50 | 1.40 | 0.83 |
| 5.60 | 0.52 | 0.33 |
| 5.70 | −0.22 | −0.22 |
| 5.80 | −0.48 | −0.59 |
| 5.90 | −0.69 | −0.79 |
| 6.00 | −1.01 | −0.86 |
| 6.10 | −1.26 | −0.84 |
| 6.20 | −1.29 | −0.80 |
| 6.30 | −1.08 | −0.71 |
| 6.40 | −0.76 | −0.55 |
| 6.50 | −0.47 | −0.34 |
| 6.60 | −0.28 | −0.12 |
| 6.70 | −0.17 | 0.08 |
| 6.80 | 0.04 | 0.21 |
| 6.90 | 0.37 | 0.28 |
| 7.00 | 0.56 | 0.30 |
| 7.10 | 0.48 | 0.32 |
| 7.20 | 0.33 | 0.32 |
| 7.30 | 0.15 | 0.24 |
| 7.40 | −0.04 | 0.07 |
| 7.50 | −0.05 | −0.07 |
| 7.60 | −0.05 | −0.07 |
| 7.70 | −0.33 | 0.04 |
| 7.80 | −0.80 | 0.22 |
| 7.90 | −1.16 | 0.35 |
| 8.00 | −1.10 | 0.34 |

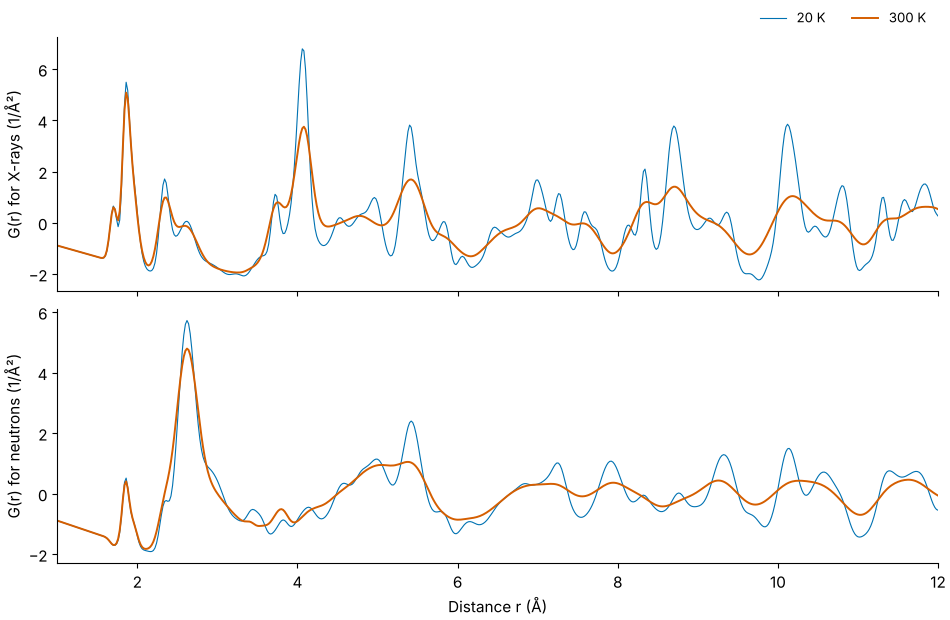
The reduced pair distribution function of S17 at 20 and 300 K, weighted for X-rays and for neutrons. The peaks' widths come from harmonic vibration alone, with no instrument's blur.

#### Kinetic energies and isotopes

An atom's kinetic energy K is half of its share of every mode's energy, and its mean force constant is its mass times its mean square angular frequency. K exceeds the classical 3kT/2 by an amount that, when hot, goes as the force constant over the mass, so among one element's sites the stiffest draws the heavy isotopes most. Modes too soft to count elsewhere are given their classical energy here. For a nominal isotope one unit heavier than the element's mean mass m, whether or not it has one, ln β = (K/kT − 3/2)/(m + 1), to first order in the mass. For the first site below at 300 K that is (46.994/25.852 − 1.5)/(19.00 + 1) = 15.89×10⁻³. Between two phases at equilibrium the difference of their 1000 ln β is the vibrational part of the fractionation, per thousand. In the heaviest elements the nucleus's size matters more.

| Element | Atoms | Nearest neighbour (Å) | K at 20 K (meV) | K at 300 K | K at 600 K | Force constant (N/m) | 1000 ln β at 300 K | At 600 K |
| --- | --- | --- | --- | --- | --- | --- | --- | --- |
| F | 2 | 1.856 | 27.538 | 46.994 | 81.947 | 136 | 15.89 | 4.25 |
| F | 2 | 1.880 | 30.752 | 48.414 | 82.709 | 159 | 18.64 | 4.98 |
| F | 2 | 1.856 | 29.974 | 49.425 | 83.410 | 183 | 20.59 | 5.66 |
| F | 2 | 1.856 | 30.537 | 49.588 | 83.490 | 185 | 20.91 | 5.74 |
| F | 2 | 1.917 | 26.232 | 45.864 | 81.288 | 115 | 13.71 | 3.61 |
| F | 2 | 1.888 | 30.265 | 47.776 | 82.319 | 147 | 17.40 | 4.61 |
| F | 2 | 1.708 | 30.738 | 49.749 | 83.650 | 191 | 21.22 | 5.89 |
| F | 2 | 1.932 | 29.930 | 48.071 | 82.510 | 153 | 17.98 | 4.79 |
| F | 2 | 1.846 | 31.142 | 49.987 | 83.736 | 193 | 21.68 | 5.98 |
| F | 2 | 1.883 | 30.416 | 48.096 | 82.519 | 153 | 18.02 | 4.80 |
| F | 2 | 1.869 | 27.074 | 46.737 | 81.794 | 131 | 15.39 | 4.10 |
| F | 2 | 1.860 | 30.498 | 49.508 | 83.434 | 183 | 20.75 | 5.69 |
| F | 2 | 1.876 | 27.863 | 46.812 | 81.820 | 131 | 15.54 | 4.12 |
| F | 2 | 1.715 | 28.880 | 49.341 | 83.471 | 187 | 20.43 | 5.72 |
| F | 2 | 1.698 | 29.005 | 49.343 | 83.467 | 186 | 20.43 | 5.72 |
| F | 2 | 1.967 | 31.755 | 48.667 | 82.811 | 162 | 19.13 | 5.08 |
| F | 2 | 1.677 | 31.534 | 50.862 | 84.422 | 218 | 23.37 | 6.64 |
| F | 2 | 1.727 | 29.200 | 49.371 | 83.454 | 185 | 20.49 | 5.70 |
| F | 2 | 1.864 | 28.472 | 47.175 | 82.025 | 138 | 16.24 | 4.32 |
| F | 2 | 1.857 | 28.266 | 47.146 | 82.011 | 137 | 16.19 | 4.31 |
| V | 2 | 1.677 | 35.404 | 51.583 | 84.581 | 589 | 9.54 | 2.62 |
| V | 2 | 1.715 | 34.166 | 51.291 | 84.473 | 582 | 9.32 | 2.58 |
| V | 2 | 1.698 | 34.057 | 51.255 | 84.427 | 577 | 9.29 | 2.56 |
| Sb | 2 | 1.846 | 23.107 | 46.592 | 81.848 | 860 | 2.46 | 0.68 |
| Ce | 2 | 2.317 | 13.072 | 40.765 | 78.572 | 228 | 0.54 | 0.14 |

### Limits

As a test, six supercells were drawn from the harmonic phonons' own distribution of displacements, with zero-point motion. This is the rms force that the harmonic constants miss in them, as a share of the whole, at the first of 100, 300 and 600 K where it passes 40%. A large share need not shift an element's mean frequency much.

| T (K) | All atoms of S17 | F | V | Sb | Ce |
| --- | --- | --- | --- | --- | --- |
| 300 | 37% | 41% | 31% | 33% | 31% |
| 600 | 56% | 63% | 43% | 44% | 42% |

The motion is harmonic, so the peaks are symmetric. These values have no error bar of their own. With the force constants interpolated between the supercell's own wave vectors, S17 has imaginary modes down to 0.49i THz, which are left out of any sum that meets them. At q = (1/2, −1/2, 1/2) in the conventional cell's reciprocal axes, interpolation gives 0.49i THz, and a supercell that holds that wave vector gives 0.39i THz. So the structure may distort when cold, and values that hang on the lowest modes are unsure. The potential has no spins, so magnetic order, its heat capacity and its coupling to the lattice are left out. In S17 56% of the rms force at 600 K isn't harmonic, so its values at that temperature and above are rough. For F in S17 41% of the rms force isn't harmonic at 300 K, so that element's motion is rough from there. No separate long-range electric term is added to the phonons, so the splitting of longitudinal from transverse optical modes is missing at Γ and rough near it.
